# Simulated properties of Sr2HSN, polymorph S1

The nominal charges in Sr2HSN are Sr +2, H +1, S -2 and N -3. A structure search gave the polymorphs and their orderings their names. “The learned potential” is the interatomic potential of that search. Our DFT code, like VASP, is a plane-wave DFT code. These logs supplement a report on the compound, whose other calculations supply the inputs that aren't derived here.

S1, an ordered state, as relaxed in r²SCAN+rVV10 with no U, in fractional coordinates:
Pnma; a 15.961, b 4.014, c 6.013, α 90.0, β 90.0, γ 90.0
Sr 4c 0.207 0.250 0.354
Sr 4c 0.934 0.250 0.248
H 4c 0.657 0.250 0.586
S 4c 0.426 0.250 0.749
N 4c 0.816 0.750 0.243
Sr has 5 or 6 S/N at 2.45–3.03 Å; H has 1 N at 1.04 Å.
By those neighbours, the Sr polyhedra share corners and edges with one another and form a three-dimensional network; no two H share an anion. All the bonds between cations and anions together form a three-dimensional network.

A calculation below may use another cell or other axes, or relax the structure again.

## Charges and bonding of Sr2HSN in polymorph S1

It is one ordered structure, in space group Pnma.

Bader's analysis divides space at the surfaces across which the electron density has no gradient, so that each nucleus has a basin. The basins were found in the density of all electrons, rebuilt from the projector-augmented waves, with the weights of Yu and Trinkle in critic2. The smooth valence density was then added up in them, since a grid can't resolve the cusps at the nuclei.

The cell has 20 atoms, and these vectors in Å, which fix the axes x, y and z and all fractional coordinates: a₁ = (0.0000, 4.0138, 0.0000); a₂ = (0.0000, 0.0000, 6.0130); a₃ = (15.9608, 0.0000, 0.0000). The density is that of r²SCAN+rVV10 in VASP at 600 eV, on a 6×4×2 mesh of k-points, and is tabulated on a grid of 60×90×240 points.

```
       N       E                     dE             d eps       ncg     rms          rms(c)
DAV:   1    -0.267784207096E+03   -0.26778E+03   -0.82120E+00  5382   0.173E+01    0.315E+01
DAV:   2    -0.267418983868E+03    0.36522E+00   -0.18359E+00  5368   0.574E+00    0.195E+01
DAV:   3    -0.267425095601E+03   -0.61117E-02   -0.23313E-01  4864   0.220E+00    0.397E+00
DAV:   4    -0.267422193994E+03    0.29016E-02   -0.21626E-02  5248   0.774E-01    0.109E+00
DAV:   5    -0.267422290583E+03   -0.96589E-04   -0.46401E-03  5480   0.333E-01    0.114E-01
DAV:   6    -0.267422201214E+03    0.89369E-04   -0.72581E-04  5304   0.140E-01    0.462E-02
DAV:   7    -0.267422223394E+03   -0.22180E-04   -0.12553E-04  4480   0.465E-02    0.125E-02
DAV:   8    -0.267422218542E+03    0.48518E-05   -0.12571E-05  3440   0.253E-02
   1 F= -.26742222E+03 E0= -.26742222E+03  d E =-.154671E-18
```

This is critic2's table, with the atoms in order of atomic number. Volumes are in bohr³, each of 0.14818 Å³. The last column has the valence electrons in each basin, and the columns cp, ncp and mult, which label the sites, aren't used. Nor are Pop and Lap, the sums of the whole density and its Laplacian, which the cusps spoil.

```
* Integrated atomic properties
# Integrable properties 1 to 4
# Id   cp   ncp   Name  Z   mult     Volume            Pop             Lap          electrons
  1    1    1      H    1   --   2.98941897E+01  7.67566593E-01 -1.54436619E-01  7.66431083E-01
  2    2    1      H    1   --   2.98941897E+01  7.67566593E-01 -1.54436619E-01  7.66431083E-01
  3    3    1      H    1   --   2.98941897E+01  7.67566593E-01 -1.54436619E-01  7.66431083E-01
  4    4    1      H    1   --   2.98941897E+01  7.67566593E-01 -1.54436619E-01  7.66431083E-01
  5    5    2      N    7   --   1.37738684E+02  8.81567413E+00 -9.49754012E-02  6.71272127E+00
  6    6    2      N    7   --   1.37738684E+02  8.81567413E+00 -9.49754012E-02  6.71272127E+00
  7    7    2      N    7   --   1.37738684E+02  8.81567413E+00 -9.49754012E-02  6.71272127E+00
  8    8    2      N    7   --   1.37738684E+02  8.81567413E+00 -9.49754013E-02  6.71272127E+00
  9    9    3      S    16  --   2.28911828E+02  1.72622002E+01 -1.60598243E-01  7.50382629E+00
  10   10   3      S    16  --   2.28911828E+02  1.72622002E+01 -1.60598243E-01  7.50382629E+00
  11   11   3      S    16  --   2.28911828E+02  1.72622002E+01 -1.60598244E-01  7.50382629E+00
  12   12   3      S    16  --   2.28911828E+02  1.72622002E+01 -1.60598244E-01  7.50382629E+00
  13   13   4      Sr   38  --   1.28104086E+02  3.56601417E+01  2.89901921E-01  8.51289879E+00
  14   14   4      Sr   38  --   1.28104086E+02  3.56601417E+01  2.89901921E-01  8.51289879E+00
  15   15   4      Sr   38  --   1.28104086E+02  3.56601417E+01  2.89901921E-01  8.51289879E+00
  16   16   4      Sr   38  --   1.28104086E+02  3.56601417E+01  2.89901921E-01  8.51289879E+00
  17   17   5      Sr   38  --   1.25246800E+02  3.56672356E+01  1.20108343E-01  8.50412281E+00
  18   18   5      Sr   38  --   1.25246800E+02  3.56672356E+01  1.20108343E-01  8.50412281E+00
  19   19   5      Sr   38  --   1.25246800E+02  3.56672356E+01  1.20108343E-01  8.50412281E+00
  20   20   5      Sr   38  --   1.25246800E+02  3.56672356E+01  1.20108343E-01  8.50412281E+00
------------------------------------------------------------------------------------------------
  Sum                            2.59958235E+03  3.92691273E+02 -6.26694530E-12  1.28000001E+02
```

critic2 took 3.8 s, reading the grids included, with 16 threads (AMD EPYC).

The basins hold 128.000 of the cell's 128 valence electrons, and fill 385.22 of its 385.22 Å³. An atom's charge is the valence count that the calculation gives it, less the electrons N in its basin. Its radius is that of a sphere of the basin's volume.

| Site | Atoms | Fractional position | Valence | N | Charge (e) | Volume (Å³) | Radius (Å) |
| --- | --- | --- | --- | --- | --- | --- | --- |
| Sr1 | 4 | 0.250 0.354 0.207 | 10 | 8.513 | +1.487 | 18.98 | 1.65 |
| Sr2 | 4 | 0.250 0.248 0.934 | 10 | 8.504 | +1.496 | 18.56 | 1.64 |
| H | 4 | 0.250 0.586 0.657 | 1 | 0.766 | +0.234 | 4.43 | 1.02 |
| S | 4 | 0.250 0.749 0.426 | 6 | 7.504 | -1.504 | 33.92 | 2.01 |
| N | 4 | 0.750 0.243 0.816 | 5 | 6.713 | -1.713 | 20.41 | 1.70 |

For an error bar the charges were found again in r²SCAN with lighter settings: 500 eV, a 3×2×1 mesh, a grid of 48×72×192 points and no rVV10.

```
* Integrated atomic properties
# Integrable properties 1 to 4
# Id   cp   ncp   Name  Z   mult     Volume            Pop             Lap          electrons
  1    1    1      H    1   --   2.92600404E+01  7.50338941E-01 -1.70004302E-02  7.49048276E-01
  2    2    1      H    1   --   2.92600404E+01  7.50338941E-01 -1.70004302E-02  7.49048276E-01
  3    3    1      H    1   --   2.92600404E+01  7.50338941E-01 -1.70004302E-02  7.49048276E-01
  4    4    1      H    1   --   2.92600404E+01  7.50338941E-01 -1.70004302E-02  7.49048276E-01
  5    5    2      N    7   --   1.38171599E+02  8.71273241E+00  8.47017082E-02  6.73165219E+00
  6    6    2      N    7   --   1.38171599E+02  8.71273241E+00  8.47017082E-02  6.73165219E+00
  7    7    2      N    7   --   1.38171599E+02  8.71273241E+00  8.47017082E-02  6.73165219E+00
  8    8    2      N    7   --   1.38171599E+02  8.71273241E+00  8.47017082E-02  6.73165219E+00
  9    9    3      S    16  --   2.29072744E+02  2.10663990E+01 -4.04423112E-01  7.51130657E+00
  10   10   3      S    16  --   2.29072744E+02  2.10663990E+01 -4.04423112E-01  7.51130657E+00
  11   11   3      S    16  --   2.29072744E+02  2.10663990E+01 -4.04423112E-01  7.51130657E+00
  12   12   3      S    16  --   2.29072744E+02  2.10663990E+01 -4.04423112E-01  7.51130657E+00
  13   13   4      Sr   38  --   1.28206934E+02  3.48591408E+01 -1.49779166E-02  8.51042836E+00
  14   14   4      Sr   38  --   1.28206934E+02  3.48591408E+01 -1.49779166E-02  8.51042836E+00
  15   15   4      Sr   38  --   1.28206934E+02  3.48591408E+01 -1.49779166E-02  8.51042836E+00
  16   16   4      Sr   38  --   1.28206934E+02  3.48591408E+01 -1.49779166E-02  8.51042836E+00
  17   17   5      Sr   38  --   1.25184271E+02  3.52708802E+01  3.51699751E-01  8.49756487E+00
  18   18   5      Sr   38  --   1.25184271E+02  3.52708802E+01  3.51699751E-01  8.49756487E+00
  19   19   5      Sr   38  --   1.25184271E+02  3.52708802E+01  3.51699751E-01  8.49756487E+00
  20   20   5      Sr   38  --   1.25184271E+02  3.52708802E+01  3.51699751E-01  8.49756487E+00
------------------------------------------------------------------------------------------------
  Sum                            2.59958235E+03  4.02637965E+02 -5.64237546E-12  1.28000001E+02
```

critic2 took 1.6 s, reading the grids included, with 16 threads (Intel(R) Xeon(R) Processor).

Then they were found with those settings in the hybrid HSE06.

```
       N       E                     dE             d eps       ncg     rms          rms(c)
DAV:   1    -0.159308509070E+03   -0.15931E+03   -0.17703E+00   720   0.656E+00    0.143E+01
DAV:   2    -0.159324802091E+03   -0.16293E-01   -0.89709E-02  1095   0.131E+00    0.186E+01
DAV:   3    -0.159325377852E+03   -0.57576E-03   -0.34129E-03   960   0.215E-01    0.150E+01
DAV:   4    -0.159325369640E+03    0.82118E-05   -0.30727E-04   705   0.911E-02    0.113E+01
DAV:   5    -0.159325347757E+03    0.21883E-04   -0.15242E-04   555   0.727E-02    0.855E+00
DAV:   6    -0.159325354318E+03   -0.65612E-05   -0.10936E-04   540   0.630E-02    0.645E+00
DAV:   7    -0.159325372716E+03   -0.18398E-04   -0.79101E-05   540   0.542E-02    0.487E+00
DAV:   8    -0.159325390854E+03   -0.18139E-04   -0.48002E-05   540   0.479E-02    0.366E+00
DAV:   9    -0.159325405209E+03   -0.14355E-04   -0.32221E-05   540   0.370E-02    0.276E+00
DAV:  10    -0.159325415781E+03   -0.10572E-04   -0.16997E-05   495   0.298E-02    0.207E+00
DAV:  11    -0.159325423227E+03   -0.74463E-05   -0.10070E-05   495   0.211E-02    0.155E+00
DAV:  12    -0.159325428627E+03   -0.54001E-05   -0.58840E-06   495   0.170E-02    0.116E+00
DAV:  13    -0.159325432297E+03   -0.36697E-05   -0.38419E-06   495   0.140E-02    0.867E-01
DAV:  14    -0.159325434901E+03   -0.26044E-05   -0.26047E-06   495   0.109E-02
   1 F= -.15932543E+03 E0= -.15932543E+03  d E =-.631709E-36
```

```
* Integrated atomic properties
# Integrable properties 1 to 4
# Id   cp   ncp   Name  Z   mult     Volume            Pop             Lap          electrons
  1    1    1      H    1   --   2.89517527E+01  7.44886042E-01 -1.63802092E-02  7.43664120E-01
  2    2    1      H    1   --   2.89517509E+01  7.44886058E-01 -1.63802132E-02  7.43664087E-01
  3    3    1      H    1   --   2.89517533E+01  7.44886006E-01 -1.63802108E-02  7.43664224E-01
  4    4    1      H    1   --   2.89517502E+01  7.44886031E-01 -1.63802059E-02  7.43664078E-01
  5    5    2      N    7   --   1.38580089E+02  8.72513905E+00  6.53423706E-02  6.74360159E+00
  6    6    2      N    7   --   1.38580086E+02  8.72513881E+00  6.53422549E-02  6.74360184E+00
  7    7    2      N    7   --   1.38580090E+02  8.72513907E+00  6.53436770E-02  6.74360147E+00
  8    8    2      N    7   --   1.38580082E+02  8.72513876E+00  6.53440895E-02  6.74360160E+00
  9    9    3      S    16  --   2.29139500E+02  2.10649320E+01 -4.62662486E-01  7.50991048E+00
  10   10   3      S    16  --   2.29139476E+02  2.10649319E+01 -4.62664105E-01  7.50990964E+00
  11   11   3      S    16  --   2.29139497E+02  2.10649320E+01 -4.62661484E-01  7.50991044E+00
  12   12   3      S    16  --   2.29139473E+02  2.10649320E+01 -4.62663064E-01  7.50990946E+00
  13   13   4      Sr   38  --   1.28025309E+02  3.48543806E+01 -1.53589826E-02  8.50585540E+00
  14   14   4      Sr   38  --   1.28025306E+02  3.48543796E+01 -1.53582812E-02  8.50585544E+00
  15   15   4      Sr   38  --   1.28025309E+02  3.48543799E+01 -1.53589091E-02  8.50585536E+00
  16   16   4      Sr   38  --   1.28025304E+02  3.48543801E+01 -1.53583361E-02  8.50585526E+00
  17   17   5      Sr   38  --   1.25198964E+02  3.52702195E+01  4.29059896E-01  8.49696922E+00
  18   18   5      Sr   38  --   1.25198948E+02  3.52702170E+01  4.29056654E-01  8.49696875E+00
  19   19   5      Sr   38  --   1.25198965E+02  3.52702192E+01  4.29060845E-01  8.49696960E+00
  20   20   5      Sr   38  --   1.25198950E+02  3.52702165E+01  4.29056700E-01  8.49696899E+00
------------------------------------------------------------------------------------------------
  Sum                            2.59958235E+03  4.02638220E+02 -7.52065077E-13  1.28000001E+02
```

The error bar is the root of the sum of the squares of the two changes in each element's mean. It covers the settings and the choice between these two functionals, and not the choice of how to divide space.

| Element | First run (e) | Lighter settings (e) | HSE06 (e) | ± |
| --- | --- | --- | --- | --- |
| Sr | +1.492 | +1.496 | +1.499 | 0.005 |
| H | +0.234 | +0.251 | +0.256 | 0.018 |
| S | -1.504 | -1.511 | -1.510 | 0.008 |
| N | -1.713 | -1.732 | -1.744 | 0.022 |

Hirshfeld's rule divides space otherwise. It shares the density at each point among the atoms in proportion to their free, neutral densities, and usually gives smaller charges. Here it was applied to the smooth valence density of the first run.

```
* Integrated atomic properties
# Integrable properties 1 to 4
# Id   cp   ncp   Name  Z   mult     Volume            Pop             Lap          electrons
  1    1    1      H    1   --   3.16308479E+01  9.77971341E-01  7.91611089E-01  9.72014092E-01
  2    2    1      H    1   --   3.16308479E+01  9.77971341E-01  7.91611089E-01  9.72014092E-01
  3    3    1      H    1   --   3.16308479E+01  9.77971341E-01  7.91611089E-01  9.72014092E-01
  4    4    1      H    1   --   3.16308479E+01  9.77971341E-01  7.91611089E-01  9.72014092E-01
  5    5    2      N    7   --   6.96687490E+01  7.55880028E+00 -2.65103533E+00  5.45985436E+00
  6    6    2      N    7   --   6.96687490E+01  7.55880028E+00 -2.65103533E+00  5.45985436E+00
  7    7    2      N    7   --   6.96687490E+01  7.55880028E+00 -2.65103533E+00  5.45985436E+00
  8    8    2      N    7   --   6.96687490E+01  7.55880028E+00 -2.65103533E+00  5.45985436E+00
  9    9    3      S    16  --   1.37409764E+02  1.60251797E+01 -1.83047346E+00  6.27941858E+00
  10   10   3      S    16  --   1.37409764E+02  1.60251797E+01 -1.83047346E+00  6.27941858E+00
  11   11   3      S    16  --   1.37409764E+02  1.60251797E+01 -1.83047346E+00  6.27941858E+00
  12   12   3      S    16  --   1.37409764E+02  1.60251797E+01 -1.83047346E+00  6.27941858E+00
  13   13   4      Sr   38  --   2.03541402E+02  3.67801203E+01  1.88104348E+00  9.62887290E+00
  14   14   4      Sr   38  --   2.03541402E+02  3.67801203E+01  1.88104348E+00  9.62887290E+00
  15   15   4      Sr   38  --   2.03541402E+02  3.67801203E+01  1.88104348E+00  9.62887290E+00
  16   16   4      Sr   38  --   2.03541402E+02  3.67801203E+01  1.88104348E+00  9.62887290E+00
  17   17   5      Sr   38  --   2.07644825E+02  3.68307465E+01  1.80885422E+00  9.65984032E+00
  18   18   5      Sr   38  --   2.07644825E+02  3.68307465E+01  1.80885422E+00  9.65984032E+00
  19   19   5      Sr   38  --   2.07644825E+02  3.68307465E+01  1.80885422E+00  9.65984032E+00
  20   20   5      Sr   38  --   2.07644825E+02  3.68307465E+01  1.80885422E+00  9.65984032E+00
------------------------------------------------------------------------------------------------
  Sum                            2.59958235E+03  3.92691273E+02  4.27411440E-11  1.28000001E+02
```

critic2 took 11.5 s, reading the grids included, with 16 threads (AMD EPYC).

| Element | Valence | Mean N | Hirshfeld charge (e) | Bader charge (e) |
| --- | --- | --- | --- | --- |
| Sr | 10 | 9.644 | +0.356 | +1.492 |
| H | 1 | 0.972 | +0.028 | +0.234 |
| S | 6 | 6.279 | -0.279 | -1.504 |
| N | 5 | 5.460 | -0.460 | -1.713 |

The nominal charges are oxidation states that were assumed with the composition, and not calculated, so they need not be this structure's. Against them the mean Bader charges are Sr +1.49 for +2 (75%), H +0.23 for +1 (23%), S -1.50 for -2 (75%) and N -1.71 for -3 (57%).

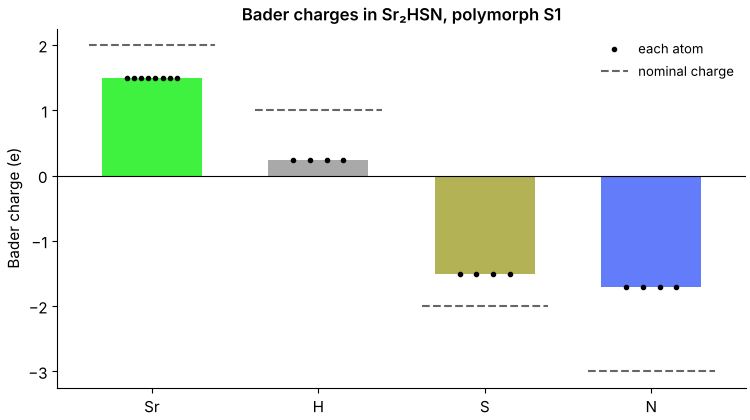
The Bader charge of each atom (dots) and each element's mean (bars), with the assumed nominal charges (dashed).

Neighbours are pairs with no third atom in the sphere that they span, and within 1.2 times either atom's nearest distance, with each distance scaled by the two covalent radii. A contact with under a fifth of the density of the densest one between the same elements is left out, as is one whose line dips twice. Along each pair's straight line the density of all electrons was interpolated, and its least value found. That lies close to the bond critical point of an unbent bond. It is low where closed shells touch, and higher where electrons are shared. Its place divides the distance into two radii.

| Pair | Distance (Å) | In the cell | Least density (e/Å³) | First radius (Å) | Second radius (Å) |
| --- | --- | --- | --- | --- | --- |
| H–N | 1.035 | 4 | 2.117 | 0.28 | 0.76 |
| Sr1–N | 2.449 | 4 | 0.283 | 1.27 | 1.18 |
| Sr1–N | 2.728 | 8 | 0.193 | 1.36 | 1.36 |
| Sr2–N | 2.752 | 8 | 0.181 | 1.40 | 1.35 |
| Sr1–S | 2.989 | 8 | 0.167 | 1.40 | 1.58 |
| Sr2–S | 2.992 | 4 | 0.164 | 1.41 | 1.59 |
| Sr2–S | 2.993 | 8 | 0.165 | 1.41 | 1.59 |
| Sr2–S | 3.026 | 4 | 0.156 | 1.42 | 1.60 |
| Sr2–H | 2.668 | 8 | 0.119 | 1.49 | 1.17 |
| Sr1–Sr2 | 3.688 | 4 | 0.047 | 1.84 | 1.84 |
| Sr2–Sr2 | 4.161 | 4 | 0.040 | 2.08 | 2.08 |
| Sr2–Sr2 | 4.193 | 4 | 0.040 | 2.10 | 2.10 |

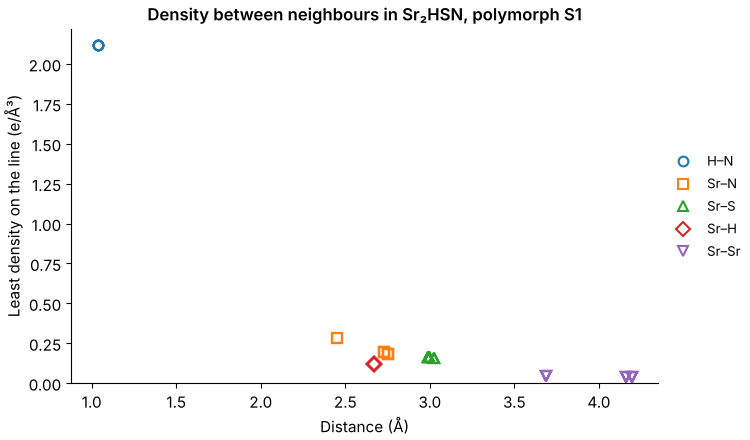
The least electron density on the straight line between each pair of neighbours, against their distance.

This is the density in e/Å³ along the densest contact of each pair of elements, against the share of the way from the first atom to the second.

| Share | H–N, 1.04 Å | Sr–N, 2.45 Å | Sr–S, 2.99 Å | Sr–H, 2.67 Å | Sr–Sr, 3.69 Å |
| --- | --- | --- | --- | --- | --- |
| 0.15 | 2.3 | 18.6 | 7.36 | 12.2 | 3.83 |
| 0.20 | 2.18 | 5.29 | 3.23 | 4.19 | 1.89 |
| 0.25 | 2.12 | 2.99 | 1.84 | 2.5 | 0.822 |
| 0.30 | 2.12 | 1.86 | 0.948 | 1.45 | 0.328 |
| 0.35 | 2.17 | 1.09 | 0.471 | 0.782 | 0.138 |
| 0.40 | 2.25 | 0.624 | 0.251 | 0.409 | 0.072 |
| 0.45 | 2.37 | 0.381 | 0.174 | 0.223 | 0.0516 |
| 0.50 | 2.52 | 0.289 | 0.174 | 0.143 | 0.047 |
| 0.55 | 2.71 | 0.3 | 0.225 | 0.119 | 0.0514 |
| 0.60 | 2.93 | 0.395 | 0.326 | 0.128 | 0.0719 |
| 0.65 | 3.19 | 0.589 | 0.49 | 0.164 | 0.138 |
| 0.70 | 3.64 | 0.931 | 0.731 | 0.228 | 0.33 |
| 0.75 | 4.97 | 1.47 | 1.03 | 0.331 | 0.827 |
| 0.80 | 9.69 | 2.26 | 1.34 | 0.497 | 1.9 |
| 0.85 | 27.6 | 3.23 | 2.61 | 0.775 | 3.85 |

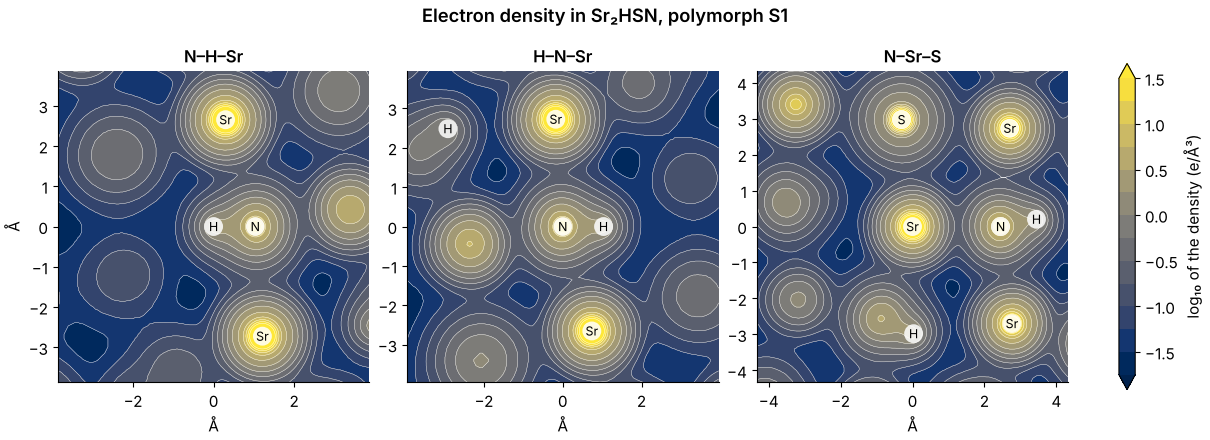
The density of all electrons in planes through N–H–Sr, H–N–Sr and N–Sr–S, with contours a quarter of a decade apart. Atoms within 0.35 Å of a plane are labelled.

The electron localisation function, ELF, is near 1 where electrons pair, 0.5 in a uniform gas, and near 0 between closed shells. It was found from the smooth valence orbitals on a grid of 24×36×96 points, so it is only qualitative near a nucleus, and means nothing inside the cores. These are its values along the same lines.

| Share | H–N | Sr–N | Sr–S | Sr–H | Sr–Sr |
| --- | --- | --- | --- | --- | --- |
| 0.25 | 0.97 | 0.87 | 0.88 | 0.89 | 0.80 |
| 0.30 | 0.95 | 0.86 | 0.81 | 0.87 | 0.50 |
| 0.35 | 0.93 | 0.78 | 0.55 | 0.78 | 0.14 |
| 0.40 | 0.91 | 0.49 | 0.20 | 0.52 | 0.04 |
| 0.45 | 0.87 | 0.20 | 0.09 | 0.20 | 0.03 |
| 0.50 | 0.82 | 0.10 | 0.16 | 0.07 | 0.03 |
| 0.55 | 0.74 | 0.15 | 0.48 | 0.06 | 0.03 |
| 0.60 | 0.64 | 0.39 | 0.75 | 0.12 | 0.04 |
| 0.65 | 0.52 | 0.67 | 0.84 | 0.27 | 0.15 |
| 0.70 | 0.40 | 0.78 | 0.87 | 0.48 | 0.52 |
| 0.75 | 0.28 | 0.81 | 0.85 | 0.67 | 0.82 |

| Pair | Mean ELF where the density is least |
| --- | --- |
| H–N | 0.96 |
| Sr–N | 0.10 |
| Sr–S | 0.09 |
| Sr–H | 0.06 |
| Sr–Sr | 0.04 |

Its maxima above 0.6 that lie over 0.45 Å from every nucleus mark bonding pairs, lone pairs, or the closed outer shell of an anion or a cation. One this close to a heavy atom can lie inside its core. In a void with almost no density the function is unreliable. Those over 0.5 Å beyond the nearest atom's covalent radius aren't listed. This is the highest beside each site.

| Nearest site | ELF | Fractional position | Distance (Å) | Next nearest | Its distance (Å) |
| --- | --- | --- | --- | --- | --- |
| Sr1 | 0.90 | 0.250 0.222 0.208 | 0.79 | H | 2.02 |
| Sr2 | 0.89 | 0.250 0.306 0.396 | 0.70 | H | 2.27 |
| N | 0.88 | 0.083 0.778 0.698 | 0.74 | H | 1.48 |
| S | 0.87 | 0.583 0.222 0.604 | 0.85 | Sr1 | 2.16 |

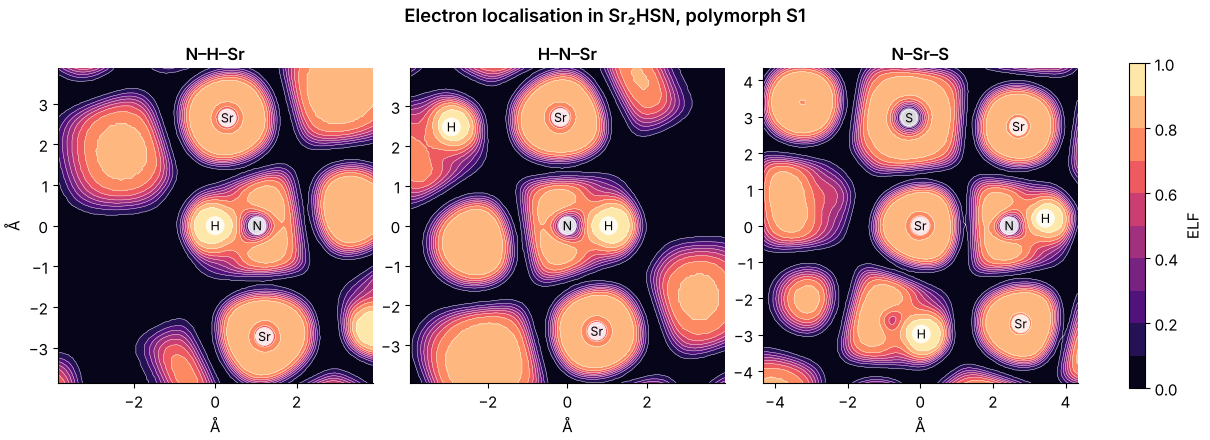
The electron localisation function of the valence electrons in planes through N–H–Sr, H–N–Sr and N–Sr–S. Atoms within 0.35 Å of a plane are labelled, and values inside their cores mean nothing. Any specks or ragged edges where the density is low are numerical noise.

VASP averages an electron's electrostatic energy in the smooth density over a small sphere round each nucleus. Between atoms of one element, a lower energy tends to bind the core electrons more tightly. It isn't a core level, which also feels exchange and correlation, and the true shape of the atom's own shells inside its sphere. So calculated core levels can split by more or less. These are VASP's values in eV, with the atoms in order of atomic number.

```
 average (electrostatic) potential at core
       1 -34.3619       2 -34.3619       3 -34.3619       4 -34.3619       5-120.6428
       6-120.6428       7-120.6428       8-120.6428       9-139.2742      10-139.2742
      11-139.2742      12-139.2742      13 -60.8687      14 -60.8687      15 -60.8687
      16 -60.8687      17 -61.0093      18 -61.0093      19 -61.0093      20 -61.0093
```

| Site | Energy at the core (eV) | Below the element's mean (eV) | Madelung potential of the Bader charges (V) | Of the nominal charges (V) |
| --- | --- | --- | --- | --- |
| Sr1 | -60.869 | -0.07 | -13.14 | -18.62 |
| Sr2 | -61.009 | +0.07 | -12.91 | -16.84 |
| H | -34.362 | 0.00 | -11.87 | -25.96 |
| S | -139.274 | 0.00 | +12.27 | +16.95 |
| N | -120.643 | 0.00 | +17.40 | +32.87 |

The Madelung potentials are Ewald sums over point charges at the other nuclei. A higher one binds electrons more tightly, but it leaves out the atom's own charge and the shapes of its neighbours, so it need not follow small shifts. Their energy, E = ½ Σ qV, is -8.99 eV per atom with the Bader charges and -22.94 with the nominal ones.

## Thermal expansion and heat capacity of polymorph S1

The phonons here are calculated in the learned interatomic potential that was used for the structure search.

A harmonic crystal doesn't expand. A real one does because its frequencies change with strain, so that straining it can lower the phonons' free energy at the cost of some elastic energy. Two routes are taken. The first expands to first order about the static structure, which gives every direction. The second finds the least of the free energy over several volumes, which also gives the bulk modulus against temperature, but it keeps the static shape of the cell at each volume. Neither includes the change of frequency that the phonons' own amplitudes bring.

### Polymorph S1

The structure (Pnma, 20 atoms) was taken from DFT and relaxed again in the learned potential, since phonons need a structure at rest in the forces that are used. Its volume went from 19.261 to 19.080 Å³ per atom, a change of −0.9%, and the furthest that an atom moved within the cell was 0.043 Å. The conventional cell is then a = 15.976, b = 4.002 and c = 5.968 Å, with α = 90.0°, β = 90.0° and γ = 90.0°.

The force constants come from moving each of the 20 atoms of the primitive cell by ±0.02 Å along three axes, in a supercell of 280 atoms whose shortest repeat is 18.3 Å. On a mesh of 18×12×4 wave vectors, which avoids Γ, the frequencies reach 98.28 THz and average 13.53 THz. The lowest is 0.30 THz, so none is imaginary.

The mesh's modes are spread as follows, per atom of the crystal. Each mode is divided among the elements by their shares of its kinetic energy.

| Frequency (THz) | All | H | N | S | Sr |
| --- | --- | --- | --- | --- | --- |
| 0.00 to 3.28 | 0.5461 | 0.0028 | 0.0177 | 0.0453 | 0.4803 |
| 3.28 to 6.55 | 0.9543 | 0.0031 | 0.0262 | 0.2707 | 0.6543 |
| 6.55 to 9.83 | 0.6909 | 0.0177 | 0.3542 | 0.2723 | 0.0466 |
| 9.83 to 13.10 | 0.2088 | 0.0162 | 0.1664 | 0.0109 | 0.0153 |
| 16.38 to 19.66 | 0.4000 | 0.3733 | 0.0224 | 0.0008 | 0.0034 |
| 95.01 to 98.29 | 0.2000 | 0.1869 | 0.0130 | 0.0000 | 0.0000 |

#### Heat capacity and entropy

With x = hν/kT, a mode adds k·x²eˣ/(eˣ − 1)² to the heat capacity, k[x/(eˣ − 1) − ln(1 − e⁻ˣ)] to the entropy, and hν/2 + kT ln(1 − e⁻ˣ) to the free energy. These are averaged over the mesh, and given per atom. The mean square frequency is 719.40 THz², which corresponds to a Debye temperature of (h/k)·√(5⟨ν²⟩/3) = 1662 K.

| T (K) | Free energy (meV) | Energy (meV) | Entropy (k) | Cv (k) | Cv (J/(g K)) |
| --- | --- | --- | --- | --- | --- |
| 0 | 83.96 | 83.96 | 0.0000 | 0.0000 | 0.0000 |
| 30 | 83.92 | 84.10 | 0.0721 | 0.2146 | 0.0401 |
| 40 | 83.82 | 84.37 | 0.1592 | 0.4028 | 0.0753 |
| 50 | 83.63 | 84.80 | 0.2700 | 0.5975 | 0.1117 |
| 75 | 82.71 | 86.58 | 0.5988 | 1.0393 | 0.1943 |
| 100 | 81.04 | 89.20 | 0.9474 | 1.3845 | 0.2589 |
| 125 | 78.63 | 92.48 | 1.2856 | 1.6445 | 0.3075 |
| 150 | 75.52 | 96.25 | 1.6037 | 1.8427 | 0.3446 |
| 200 | 67.35 | 104.83 | 2.1749 | 2.1201 | 0.3965 |
| 250 | 56.89 | 114.38 | 2.6686 | 2.2996 | 0.4300 |
| 300 | 44.44 | 124.56 | 3.0992 | 2.4204 | 0.4526 |
| 350 | 30.25 | 135.18 | 3.4790 | 2.5043 | 0.4683 |
| 400 | 14.52 | 146.11 | 3.8176 | 2.5644 | 0.4795 |
| 450 | −2.60 | 157.26 | 4.1223 | 2.6088 | 0.4878 |
| 500 | −20.96 | 168.57 | 4.3990 | 2.6427 | 0.4942 |
| 600 | −61.02 | 191.57 | 4.8854 | 2.6914 | 0.5033 |
| 700 | −104.97 | 214.92 | 5.3030 | 2.7260 | 0.5098 |
| 800 | −152.27 | 238.53 | 5.6689 | 2.7535 | 0.5149 |
| 900 | −202.55 | 262.36 | 5.9946 | 2.7771 | 0.5193 |
| 1000 | −255.50 | 286.39 | 6.2883 | 2.7979 | 0.5232 |

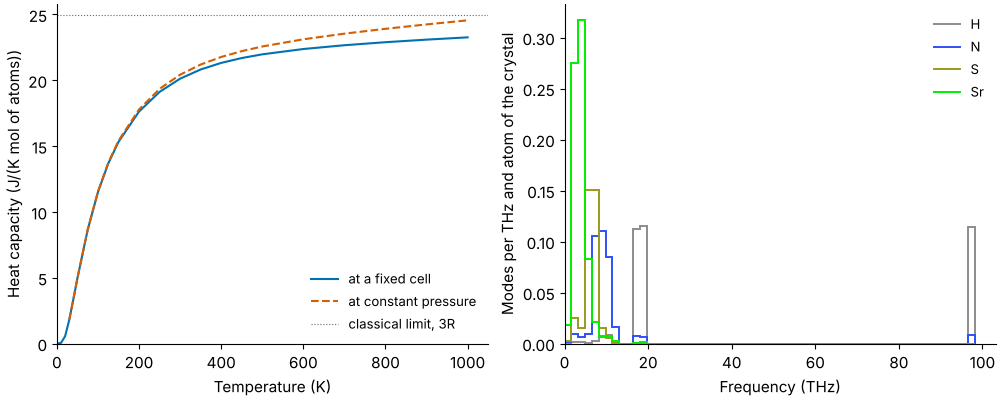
The lattice's heat capacity in S1 (left), and the density of the phonons from which it comes, divided among the elements by their shares of each mode's kinetic energy (right).

#### Stiffness

The cell was strained by ±0.6% in each of the six Voigt directions, with shears as engineering strains, and its atoms were relaxed each time. x, y and z are the Cartesian axes in which the conventional cell's unit vectors are a = (1.000, 0.000, 0.000), b = (0.000, 1.000, 0.000), c = (0.000, 0.000, 1.000). Stresses are in GPa, and positive in tension.

| Strain | xx | yy | zz | yz | xz | xy | Energy (meV/atom) | Largest shift (Å) |
| --- | --- | --- | --- | --- | --- | --- | --- | --- |
| +xx | 0.648 | 0.225 | 0.151 | 0.000 | 0.000 | 0.000 | 0.232 | 0.011 |
| −xx | −0.661 | −0.237 | −0.156 | 0.000 | 0.000 | 0.000 | 0.236 | 0.012 |
| +yy | 0.225 | 0.681 | 0.174 | 0.000 | 0.000 | 0.000 | 0.245 | 0.008 |
| −yy | −0.237 | −0.703 | −0.177 | 0.000 | 0.000 | 0.000 | 0.250 | 0.008 |
| +zz | 0.153 | 0.172 | 0.580 | 0.000 | 0.000 | 0.000 | 0.210 | 0.014 |
| −zz | −0.155 | −0.179 | −0.612 | 0.000 | 0.000 | 0.000 | 0.217 | 0.014 |
| +yz | −0.002 | 0.001 | 0.000 | 0.128 | 0.000 | 0.000 | 0.046 | 0.015 |
| −yz | −0.002 | 0.001 | 0.000 | −0.128 | 0.000 | 0.000 | 0.046 | 0.015 |
| +xz | 0.001 | −0.001 | −0.001 | 0.000 | 0.173 | 0.000 | 0.062 | 0.006 |
| −xz | 0.001 | 0.000 | −0.002 | 0.000 | −0.173 | 0.000 | 0.062 | 0.006 |
| +xy | −0.005 | −0.006 | −0.002 | 0.000 | 0.000 | 0.305 | 0.109 | 0.004 |
| −xy | −0.005 | −0.006 | −0.002 | 0.000 | 0.000 | −0.305 | 0.109 | 0.004 |

Each column of the stiffness is the difference between two such stresses over 0.012. So C₁₁ = (0.648 − (−0.661))/0.012 = 109.1 GPa. Making the matrix symmetric and giving it the relaxed structure's symmetry changes no entry by more than 0.1 GPa.

| C (GPa) | xx | yy | zz | yz | xz | xy |
| --- | --- | --- | --- | --- | --- | --- |
| xx | 109.1 | 38.5 | 25.6 | 0.0 | 0.0 | 0.0 |
| yy | 38.5 | 115.3 | 29.3 | 0.0 | 0.0 | 0.0 |
| zz | 25.6 | 29.3 | 99.4 | 0.0 | 0.0 | 0.0 |
| yz | 0.0 | 0.0 | 0.0 | 21.3 | 0.0 | 0.0 |
| xz | 0.0 | 0.0 | 0.0 | 0.0 | 28.8 | 0.0 |
| xy | 0.0 | 0.0 | 0.0 | 0.0 | 0.0 | 50.9 |

Its least eigenvalue is 21.3 GPa, so it resists every strain. Its inverse is the compliance S, and one over the sum of S's upper left nine entries is the static bulk modulus under even pressure, 56.1 GPa.

#### Grüneisen parameters

The force constants were calculated again in each of the twelve strained cells. A mode with eigenvector e and angular frequency ω then has γᵢ = −⟨e|∂D/∂εᵢ|e⟩/(2ω²) = −∂ln ω/∂εᵢ, where D is the dynamical matrix, and its volume parameter is the mean of γ along x, y and z. The optical modes at Γ are these. Each tensor is given the relaxed structure's symmetry, since a supercell can have less. Modes within 0.005 THz share their mean. No separate long-range electric term is added to the phonons, so the splitting of longitudinal from transverse optical modes is missing at Γ and rough near it.

| Mode | THz | Mostly | γ xx | γ yy | γ zz | γ volume |
| --- | --- | --- | --- | --- | --- | --- |
| 4 | 1.62 | Sr 76% | −1.82 | 0.12 | 1.67 | −0.01 |
| 5 | 1.65 | Sr 87% | −1.61 | 0.15 | 1.22 | −0.08 |
| 6 | 1.94 | Sr 86% | 3.33 | 3.97 | 1.19 | 2.83 |
| 7 | 2.20 | Sr 89% | 3.13 | 2.42 | 0.43 | 1.99 |
| 8 | 2.54 | Sr 87% | 2.27 | −0.61 | −1.00 | 0.22 |
| 9 | 2.60 | Sr 83% | −1.63 | 0.19 | 1.33 | −0.03 |
| 10 | 2.68 | Sr 83% | −0.64 | 0.66 | 1.42 | 0.48 |
| 11 | 2.72 | Sr 90% | 2.82 | 1.42 | −0.80 | 1.15 |
| 12 | 3.07 | Sr 99% | 3.34 | 3.01 | 0.01 | 2.12 |
| 13 | 3.15 | Sr 85% | 1.77 | 1.32 | 0.01 | 1.03 |
| 14 | 3.24 | Sr 88% | 0.36 | 0.49 | 0.83 | 0.56 |
| 15 | 3.39 | Sr 96% | 2.42 | 1.69 | 1.40 | 1.84 |
| 16 | 3.42 | Sr 93% | 2.24 | 0.26 | 0.80 | 1.10 |
| 17 | 3.43 | Sr 86% | 2.04 | 1.40 | 0.30 | 1.25 |
| 18 | 3.98 | Sr 90% | 0.62 | 1.35 | 0.15 | 0.71 |
| 19 | 4.19 | Sr 93% | 0.33 | 0.55 | 0.71 | 0.53 |
| 20 | 4.25 | Sr 97% | 1.03 | 1.26 | 0.43 | 0.91 |
| 21 | 4.46 | Sr 99% | 0.84 | 1.67 | 0.06 | 0.86 |
| 22 | 4.86 | Sr 97% | 2.08 | 1.59 | 0.35 | 1.34 |
| 23 | 5.07 | Sr 98% | 1.27 | 1.32 | 0.05 | 0.88 |
| 24 | 5.16 | Sr 91% | 2.07 | 1.61 | 0.10 | 1.26 |
| 25 | 5.69 | S 84% | 3.25 | 1.99 | −0.36 | 1.63 |
| 26 | 5.71 | S 82% | 3.15 | 1.94 | −0.33 | 1.59 |
| 27 | 5.89 | S 87% | 2.92 | 1.71 | 0.04 | 1.55 |
| 28 | 5.90 | S 65% | 1.34 | 1.69 | 2.81 | 1.94 |
| 29 | 5.91 | S 86% | 2.87 | 1.64 | 0.06 | 1.52 |
| 30 | 6.21 | S 68% | 1.41 | 2.18 | 2.00 | 1.87 |
| 31 | 6.27 | S 74% | −0.31 | −0.12 | 6.25 | 1.94 |
| 32 | 6.50 | S 83% | 0.59 | 0.96 | 4.04 | 1.86 |
| 33 | 6.51 | S 70% | 0.59 | 0.96 | 4.04 | 1.86 |
| 34 | 6.99 | S 81% | 0.68 | 0.99 | 3.68 | 1.78 |
| 35 | 7.38 | S 86% | 1.73 | 1.81 | 1.05 | 1.53 |
| 36 | 7.43 | N 93% | 3.47 | 3.46 | 1.35 | 2.76 |
| 37 | 7.44 | N 92% | 3.43 | 3.42 | 1.35 | 2.73 |
| 38 | 7.53 | N 90% | 3.43 | 3.44 | 1.37 | 2.75 |
| 39 | 7.53 | N 90% | 3.43 | 3.44 | 1.37 | 2.75 |
| 40 | 7.92 | N 51% | 1.52 | 2.24 | −0.52 | 1.08 |
| 41 | 8.70 | N 75% | 0.98 | 1.54 | −0.54 | 0.66 |
| 42 | 8.92 | N 58% | 1.29 | 1.36 | −0.23 | 0.81 |
| 43 | 9.54 | N 73% | 1.74 | 1.73 | 0.58 | 1.35 |
| 44 | 9.59 | N 72% | 1.50 | 1.97 | 0.43 | 1.30 |
| 45 | 9.86 | N 63% | 1.81 | 1.96 | 0.44 | 1.40 |
| 46 | 10.72 | N 91% | 0.22 | 0.88 | −0.96 | 0.05 |
| 47 | 10.73 | N 89% | 0.29 | 0.79 | −0.80 | 0.10 |
| 48 | 11.41 | N 80% | 1.28 | 1.79 | 0.77 | 1.28 |
| 49 | 16.82 | H 96% | 3.11 | −0.26 | −0.17 | 0.89 |
| 50 | 16.83 | H 95% | 3.13 | −0.28 | −0.14 | 0.90 |
| 51 | 17.43 | H 96% | 2.80 | −0.27 | −0.29 | 0.75 |
| 52 | 17.44 | H 96% | 2.80 | −0.27 | −0.29 | 0.75 |
| 53 | 18.96 | H 89% | 0.50 | 1.14 | 2.30 | 1.31 |
| 54 | 19.12 | H 89% | 0.87 | 1.10 | 2.31 | 1.42 |
| 55 | 19.36 | H 95% | 0.69 | 1.04 | 2.06 | 1.26 |
| 56 | 19.40 | H 93% | 0.58 | 1.09 | 1.96 | 1.21 |
| 57 | 98.21 | H 93% | −0.04 | −0.03 | 0.24 | 0.06 |
| 58 | 98.22 | H 93% | −0.04 | −0.03 | 0.24 | 0.06 |
| 59 | 98.23 | H 93% | −0.04 | −0.03 | 0.24 | 0.06 |
| 60 | 98.24 | H 93% | −0.04 | −0.03 | 0.24 | 0.06 |

Over the whole mesh, with the branches numbered by frequency at each wave vector:

| Branch | Range (THz) | Mean γ | Its standard deviation | Heat capacity at 300 K (k) | Mostly |
| --- | --- | --- | --- | --- | --- |
| 1 | 0.30 to 2.64 | 0.38 | 0.38 | 0.992 | Sr 84% |
| 2 | 0.33 to 2.70 | 0.60 | 0.57 | 0.991 | Sr 84% |
| 3 | 0.57 to 2.84 | 0.79 | 0.47 | 0.989 | Sr 86% |
| 4 | 1.30 to 2.88 | 0.68 | 0.41 | 0.988 | Sr 87% |
| 5 | 1.38 to 2.98 | 1.02 | 0.46 | 0.987 | Sr 87% |
| 6 | 1.82 to 3.07 | 0.92 | 0.38 | 0.986 | Sr 88% |
| 7 | 2.14 to 3.14 | 1.03 | 0.35 | 0.984 | Sr 89% |
| 8 | 2.48 to 3.19 | 1.03 | 0.33 | 0.983 | Sr 90% |
| 9 | 2.55 to 3.51 | 1.12 | 0.36 | 0.981 | Sr 91% |
| 10 | 2.61 to 3.54 | 1.25 | 0.31 | 0.980 | Sr 92% |
| 11 | 2.66 to 3.69 | 1.29 | 0.24 | 0.978 | Sr 93% |
| 12 | 2.85 to 3.73 | 1.28 | 0.24 | 0.977 | Sr 94% |
| 13 | 2.93 to 3.89 | 1.22 | 0.23 | 0.975 | Sr 94% |
| 14 | 3.06 to 3.94 | 1.17 | 0.27 | 0.974 | Sr 93% |
| 15 | 3.34 to 3.99 | 1.24 | 0.24 | 0.971 | Sr 94% |
| 16 | 3.38 to 4.18 | 1.26 | 0.21 | 0.970 | Sr 95% |
| 17 | 3.53 to 4.44 | 1.26 | 0.25 | 0.967 | Sr 93% |
| 18 | 3.69 to 4.48 | 1.30 | 0.26 | 0.965 | Sr 93% |
| 19 | 3.93 to 4.73 | 1.25 | 0.21 | 0.961 | Sr 91% |
| 20 | 4.16 to 4.74 | 1.22 | 0.27 | 0.959 | Sr 92% |
| 21 | 4.25 to 5.27 | 1.24 | 0.24 | 0.955 | Sr 91% |
| 22 | 4.49 to 5.28 | 1.30 | 0.17 | 0.952 | Sr 92% |
| 23 | 4.69 to 5.51 | 1.17 | 0.16 | 0.948 | Sr 92% |
| 24 | 4.80 to 5.57 | 1.20 | 0.10 | 0.945 | Sr 93% |
| 25 | 5.69 to 5.99 | 1.77 | 0.09 | 0.930 | S 79% |
| 26 | 5.72 to 6.13 | 1.76 | 0.10 | 0.929 | S 81% |
| 27 | 5.88 to 6.28 | 1.67 | 0.10 | 0.925 | S 83% |
| 28 | 5.90 to 6.30 | 1.65 | 0.09 | 0.924 | S 83% |
| 29 | 5.95 to 6.74 | 1.70 | 0.09 | 0.917 | S 81% |
| 30 | 5.97 to 6.75 | 1.68 | 0.09 | 0.916 | S 82% |
| 31 | 6.31 to 6.79 | 1.68 | 0.11 | 0.913 | S 80% |
| 32 | 6.38 to 6.85 | 1.70 | 0.12 | 0.911 | S 79% |
| 33 | 6.57 to 7.08 | 1.65 | 0.16 | 0.905 | S 78% |
| 34 | 6.73 to 7.13 | 1.61 | 0.15 | 0.903 | S 79% |
| 35 | 6.96 to 7.36 | 1.63 | 0.19 | 0.899 | S 73% |
| 36 | 7.07 to 7.48 | 1.64 | 0.31 | 0.897 | S 72% |
| 37 | 7.42 to 8.24 | 1.90 | 0.48 | 0.878 | N 89% |
| 38 | 7.49 to 8.32 | 1.86 | 0.48 | 0.876 | N 87% |
| 39 | 7.54 to 8.55 | 1.79 | 0.37 | 0.873 | N 85% |
| 40 | 7.56 to 8.72 | 1.67 | 0.36 | 0.870 | N 82% |
| 41 | 8.61 to 9.26 | 1.37 | 0.25 | 0.844 | N 78% |
| 42 | 8.76 to 9.31 | 1.32 | 0.23 | 0.841 | N 76% |
| 43 | 9.11 to 9.94 | 1.29 | 0.16 | 0.833 | N 77% |
| 44 | 9.15 to 10.49 | 1.23 | 0.18 | 0.826 | N 76% |
| 45 | 9.66 to 12.11 | 0.60 | 0.31 | 0.788 | N 81% |
| 46 | 9.77 to 12.16 | 0.54 | 0.24 | 0.785 | N 82% |
| 47 | 9.82 to 12.21 | 0.66 | 0.35 | 0.780 | N 80% |
| 48 | 9.89 to 12.35 | 0.78 | 0.31 | 0.774 | N 78% |
| 49 | 16.83 to 17.97 | 0.83 | 0.04 | 0.544 | H 93% |
| 50 | 16.84 to 17.98 | 0.83 | 0.04 | 0.542 | H 93% |
| 51 | 17.11 to 18.00 | 0.81 | 0.04 | 0.534 | H 93% |
| 52 | 17.13 to 18.05 | 0.81 | 0.05 | 0.533 | H 93% |
| 53 | 18.60 to 19.10 | 1.33 | 0.04 | 0.493 | H 93% |
| 54 | 18.62 to 19.13 | 1.32 | 0.05 | 0.492 | H 93% |
| 55 | 18.63 to 19.36 | 1.28 | 0.04 | 0.488 | H 95% |
| 56 | 18.64 to 19.39 | 1.28 | 0.04 | 0.487 | H 95% |
| 57 | 98.20 to 98.27 | 0.06 | 0.00 | 0.000 | H 93% |
| 58 | 98.21 to 98.27 | 0.06 | 0.00 | 0.000 | H 93% |
| 59 | 98.21 to 98.27 | 0.06 | 0.00 | 0.000 | H 93% |
| 60 | 98.22 to 98.28 | 0.06 | 0.00 | 0.000 | H 93% |

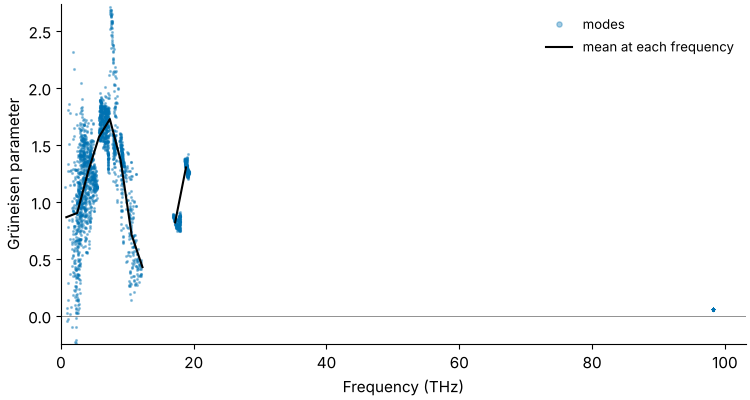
The volume Grüneisen parameters of 2,500 modes of S1 picked at random from the mesh, of which 1 lie outside the plot. A positive one softens as the crystal swells. Modes with a negative one hold 0.8% of the heat capacity at 300 K.

#### Expansion to first order

Warming at a fixed cell builds up a thermal pressure, positive in compression, whose slope with temperature is Σ c·γᵢ/V over the modes, where c is a mode's heat capacity. Letting the cell yield turns that into α = S·Σ c·γ/V. At 300 K, Cv = 2.4204 k per atom and V = 19.080 Å³ per atom, so Cv/V = 1.7514 MPa/K.

| Direction | γ, weighted by heat capacity | Thermal pressure's slope (MPa/K) | α (10⁻⁶/K) |
| --- | --- | --- | --- |
| xx | 1.408 | 2.465 | 15.60 |
| yy | 1.416 | 2.481 | 14.13 |
| zz | 0.949 | 1.662 | 8.55 |
| yz | 0.000 | 0.000 | 0.00 |
| xz | 0.000 | 0.000 | 0.00 |
| xy | 0.000 | 0.000 | 0.00 |

The first three add up to a volume coefficient of 38.3×10⁻⁶/K, and the shears are engineering strains. The tensor's principal values are 8.5, 14.1, 15.6×10⁻⁶/K. Zero-point motion alone swells the static cell by 0.83% in volume. The heat capacity at constant pressure adds T·V·α·C·α, which is 0.0364 k per atom at 300 K.

| T (K) | γ = αBV/Cv | α along a (10⁻⁶/K) | along b | along c | α volume | Volume over the static one (%) | Cp (J/(K mol of atoms)) |
| --- | --- | --- | --- | --- | --- | --- | --- |
| 30 | 0.919 | 0.67 | 1.14 | 0.73 | 2.54 | 0.828 | 1.785 |
| 40 | 0.994 | 1.54 | 2.23 | 1.39 | 5.16 | 0.832 | 3.350 |
| 50 | 1.056 | 2.58 | 3.39 | 2.16 | 8.13 | 0.839 | 4.970 |
| 75 | 1.157 | 5.28 | 6.20 | 4.02 | 15.50 | 0.869 | 8.653 |
| 100 | 1.202 | 7.60 | 8.52 | 5.35 | 21.47 | 0.915 | 11.543 |
| 125 | 1.221 | 9.44 | 10.23 | 6.22 | 25.89 | 0.975 | 13.730 |
| 150 | 1.228 | 10.92 | 11.45 | 6.82 | 29.18 | 1.044 | 15.408 |
| 200 | 1.231 | 13.10 | 12.91 | 7.63 | 33.64 | 1.202 | 17.783 |
| 250 | 1.229 | 14.58 | 13.69 | 8.17 | 36.43 | 1.377 | 19.348 |
| 300 | 1.227 | 15.60 | 14.13 | 8.55 | 38.28 | 1.565 | 20.427 |
| 350 | 1.225 | 16.32 | 14.41 | 8.82 | 39.55 | 1.759 | 21.199 |
| 400 | 1.224 | 16.84 | 14.59 | 9.03 | 40.46 | 1.959 | 21.772 |
| 450 | 1.222 | 17.23 | 14.71 | 9.18 | 41.12 | 2.163 | 22.215 |
| 500 | 1.221 | 17.52 | 14.80 | 9.30 | 41.62 | 2.370 | 22.569 |
| 600 | 1.219 | 17.91 | 14.91 | 9.47 | 42.30 | 2.790 | 23.116 |
| 700 | 1.216 | 18.16 | 14.98 | 9.59 | 42.73 | 3.215 | 23.544 |
| 800 | 1.212 | 18.32 | 15.02 | 9.67 | 43.02 | 3.644 | 23.912 |
| 900 | 1.207 | 18.44 | 15.05 | 9.74 | 43.23 | 4.076 | 24.246 |
| 1000 | 1.203 | 18.52 | 15.07 | 9.80 | 43.39 | 4.509 | 24.556 |

Under 30 K the mesh is too coarse for the few modes that count.

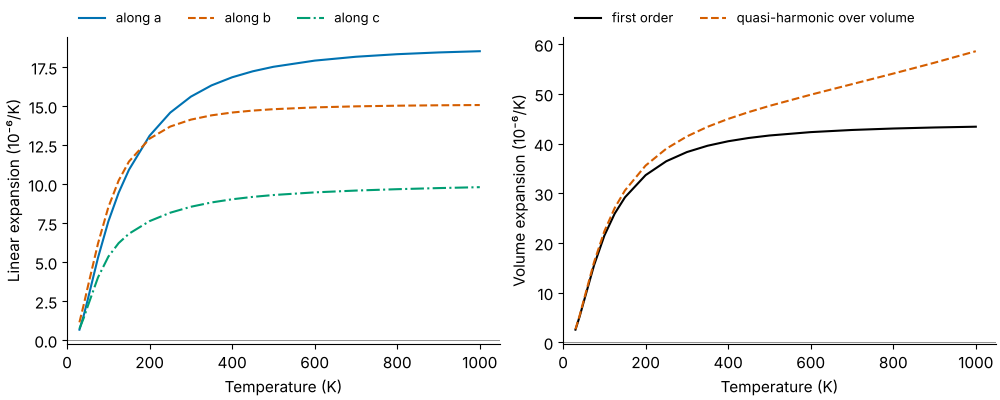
The coefficients of thermal expansion of S1, along the conventional cell's axes to first order (left) and of its volume (right). The quasi-harmonic curve ends where its least free energy leaves the volumes in the fit, or at 1,000 K.

#### The quasi-harmonic approximation over volume

At each of these volumes the cell's shape and the atoms were relaxed in the static potential, and the phonons were calculated again. Energies are in meV per atom, the static one being measured from the static minimum.

| Change (%) | Volume (Å³/atom) | Static energy | Static pressure (GPa) | Lowest mode (THz) | Mean (THz) | Phonons' free energy at 0 K | 300 K | 600 K | 900 K | In the fit |
| --- | --- | --- | --- | --- | --- | --- | --- | --- | --- | --- |
| −3.5 | 18.412 | 4.36 | 2.157 | 0.30 | 13.856 | 85.96 | 48.07 | −54.61 | −193.20 | yes |
| −2.0 | 18.698 | 1.38 | 1.183 | 0.30 | 13.714 | 85.08 | 46.49 | −57.38 | −197.24 | yes |
| −1.0 | 18.889 | 0.34 | 0.576 | 0.30 | 13.623 | 84.51 | 45.46 | −59.21 | −199.91 | yes |
| 0.0 | 19.080 | 0.00 | 0.000 | 0.30 | 13.534 | 83.96 | 44.44 | −61.03 | −202.55 | yes |
| 1.0 | 19.271 | 0.33 | −0.547 | 0.30 | 13.446 | 83.41 | 43.38 | −62.92 | −205.33 | yes |
| 2.0 | 19.462 | 1.29 | −1.063 | 0.30 | 13.360 | 82.88 | 42.33 | −64.81 | −208.08 | yes |
| 3.5 | 19.748 | 3.84 | −1.786 | 0.30 | 13.239 | 82.13 | 40.86 | −67.45 | −211.95 | yes |
| 5.0 | 20.034 | 7.64 | −2.458 | 0.30 | 13.118 | 81.38 | 39.36 | −70.17 | −215.94 | yes |
| 7.0 | 20.416 | 14.47 | −3.261 | 0.28 | 12.955 | 80.36 | 37.14 | −74.22 | −221.89 | yes |
| 9.5 | 20.893 | 25.52 | −4.142 | 0.26 | 12.774 | 79.25 | 34.62 | −78.88 | −228.76 | yes |

The static energy is fitted by a third-order Birch–Murnaghan curve, which gives the calculated pressures within 0.01 GPa, and the phonons' free energy by a parabola, which misses it at 300 K by at most 0.083 meV per atom. Their sum F is least at the equilibrium volume. There B = V·∂²F/∂V², α = (∂s/∂V)/B with s the entropy, and Cp = Cv + T·V·B·α².

| T (K) | Volume (Å³/atom) | B (GPa) | α volume (10⁻⁶/K) | The same to first order | Cp (J/(K mol of atoms)) |
| --- | --- | --- | --- | --- | --- |
| 0 | 19.2369 | 54.9 | 0.0 | 0.0 | 0.000 |
| 50 | 19.2394 | 54.9 | 8.4 | 8.1 | 5.053 |
| 75 | 19.2456 | 54.7 | 16.1 | 15.5 | 8.769 |
| 100 | 19.2549 | 54.5 | 22.3 | 21.5 | 11.665 |
| 125 | 19.2667 | 54.2 | 27.0 | 25.9 | 13.849 |
| 150 | 19.2803 | 53.9 | 30.6 | 29.2 | 15.523 |
| 200 | 19.3126 | 53.3 | 35.6 | 33.6 | 17.891 |
| 250 | 19.3486 | 52.7 | 39.0 | 36.4 | 19.452 |
| 300 | 19.3876 | 52.1 | 41.4 | 38.3 | 20.528 |
| 350 | 19.4292 | 51.4 | 43.4 | 39.6 | 21.302 |
| 400 | 19.4720 | 50.8 | 45.0 | 40.5 | 21.881 |
| 450 | 19.5166 | 50.1 | 46.3 | 41.1 | 22.332 |
| 500 | 19.5625 | 49.5 | 47.6 | 41.6 | 22.699 |
| 600 | 19.6580 | 48.1 | 49.8 | 42.3 | 23.284 |
| 700 | 19.7578 | 46.8 | 51.9 | 42.7 | 23.768 |
| 800 | 19.8632 | 45.4 | 54.1 | 43.0 | 24.212 |
| 900 | 19.9730 | 44.0 | 56.3 | 43.2 | 24.642 |
| 1000 | 20.0877 | 42.6 | 58.6 | 43.4 | 25.071 |

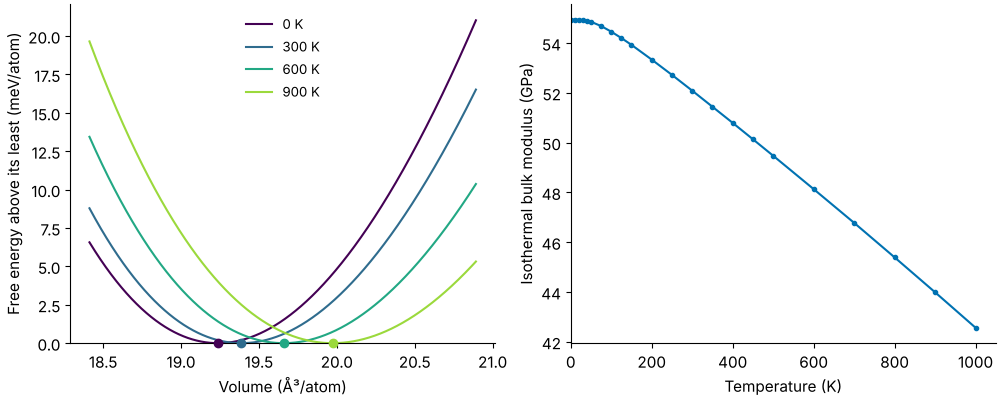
The fitted quasi-harmonic free energy of S1 against volume, each curve measured from its own lowest value, with a dot on each minimum that lies inside the range (left). The bulk modulus is the curvature at the minimum (right).

#### Error bars

The first-order calculation was repeated with a supercell of 160 atoms, a mesh of 12×8×4 and strains of ±1.0%. Its lowest mode is 0.38 THz. At 300 K the two runs give the following.

| Run | α along a (10⁻⁶/K) | along b | along c | α volume | γ = αBV/Cv | Static B (GPa) | Cp (J/(K mol of atoms)) | Entropy (J/(K mol of atoms)) |
| --- | --- | --- | --- | --- | --- | --- | --- | --- |
| Main | 15.60 | 14.13 | 8.55 | 38.28 | 1.23 | 56.12 | 20.43 | 25.77 |
| Repeated | 15.35 | 14.42 | 8.22 | 37.99 | 1.22 | 56.10 | 20.43 | 25.79 |

The fit over volume was repeated without an outer volume.

| Fit | B (GPa) | α volume (10⁻⁶/K) |
| --- | --- | --- |
| All volumes | 52.09 | 41.43 |
| Without the smallest | 52.06 | 41.30 |
| Without the largest | 52.07 | 41.46 |

The potential was tested against r²SCAN+rVV10 in a cell of 20 atoms of S1, at rest and with every atom moved at random by about 0.06 Å along each axis, one way and then the opposite way. The part of the forces that changes sign is harmonic, and the part that keeps its sign is anharmonic.

| Part | DFT's rms force (eV/Å) | The potential's over DFT's, by least squares | Rms miss |
| --- | --- | --- | --- |
| Harmonic | 0.5954 | 1.01 | 2% |
| Anharmonic | 0.1041 | 1.01 | 2% |

Scaling each set of constants to match DFT gives a further row. The expansion goes as the cubic constants over the square of the harmonic ones, γ as their plain ratio, B as the harmonic ones, and the entropy as −1.5R times their logarithm.

| Value | Source | Arithmetic | Change |
| --- | --- | --- | --- |
| Volume expansion, first order (10⁻⁶/K) | supercell, mesh and strain | 37.99 − 38.28 | −0.29 |
| Volume expansion, first order (10⁻⁶/K) | the two theories | 41.43 − 38.28 | 3.15 |
| Volume expansion, first order (10⁻⁶/K) | the potential against DFT | 38.28 × (1.01²/1.01 − 1) | 0.38 |
| Volume expansion, quasi-harmonic over volume (10⁻⁶/K) | the two theories | 38.28 − 41.43 | −3.15 |
| Volume expansion, quasi-harmonic over volume (10⁻⁶/K) | the fit's range | 41.30 − 41.43 | −0.13 |
| Volume expansion, quasi-harmonic over volume (10⁻⁶/K) | the potential against DFT | 41.43 × (1.01²/1.01 − 1) | 0.41 |
| Grüneisen parameter, αBV/Cv | supercell, mesh and strain | 1.22 − 1.23 | −0.01 |
| Grüneisen parameter, αBV/Cv | the two theories | 3.15 × 0.0320, which is BV/Cv in 10⁶ K | 0.10 |
| Grüneisen parameter, αBV/Cv | the potential against DFT | 1.23 × (1.01/1.01 − 1) | 0.00 |
| Cp (J/(K mol of atoms)) | supercell, mesh and strain | 20.43 − 20.43 | 0.00 |
| Cp (J/(K mol of atoms)) | the expansion's bar | 2 × 3.19/38.28 × 0.30, which is Cp − Cv | 0.05 |
| Vibrational entropy (J/(K mol of atoms)) | supercell, mesh and strain | 25.79 − 25.77 | 0.02 |
| Vibrational entropy (J/(K mol of atoms)) | the potential against DFT | 1.5R × ln 1.01 | 0.12 |
| Static bulk modulus (GPa) | supercell, mesh and strain | 56.10 − 56.12 | −0.02 |
| Static bulk modulus (GPa) | the potential against DFT | 56.12 × (1/1.01 − 1) | −0.56 |
| Bulk modulus, quasi-harmonic over volume (GPa) | the fit's range | 52.06 − 52.09 | −0.03 |
| Bulk modulus, quasi-harmonic over volume (GPa) | the potential against DFT | 52.09 × (1/1.01 − 1) | −0.52 |

A value's bar is the root of the sum of the squares of its changes, and at least one in the last place that is printed.

### The polymorph's values

| At 300 K | Value | Error bar | The bar covers |
| --- | --- | --- | --- |
| Volume expansion, first order (10⁻⁶/K) | 38.3 | ±3.2 | supercell, mesh and strain; the two theories; the potential against DFT |
| Volume expansion, quasi-harmonic over volume (10⁻⁶/K) | 41.4 | ±3.2 | the two theories; the fit's range; the potential against DFT |
| Grüneisen parameter, αBV/Cv | 1.23 | ±0.10 | supercell, mesh and strain; the two theories; the potential against DFT |
| Cp (J/(K mol of atoms)) | 20.43 | ±0.05 | supercell, mesh and strain; the expansion's bar |
| Vibrational entropy (J/(K mol of atoms)) | 25.77 | ±0.12 | supercell, mesh and strain; the potential against DFT |
| Static bulk modulus (GPa) | 56.1 | ±0.6 | supercell, mesh and strain; the potential against DFT |
| Bulk modulus, quasi-harmonic over volume (GPa) | 52.1 | ±0.5 | the fit's range; the potential against DFT |
| Cp (J/(g K)) | 0.459 | ±0.001 | supercell, mesh and strain; the expansion's bar |
| Debye temperature of the hot limit, from the mean square frequency (K) | 1662 | not calculated | nothing |

The linear expansion of S1 at 300 K, to first order and in 10⁻⁶/K, is:

| Run | Along a | Along b | Along c | Least principal value | Middle | Greatest |
| --- | --- | --- | --- | --- | --- | --- |
| Main | 15.6 | 14.1 | 8.5 | 8.5 | 14.1 | 15.6 |
| Repeated with other settings | 15.4 | 14.4 | 8.2 | 8.2 | 14.4 | 15.4 |

As a test, six supercells were drawn from the harmonic phonons' own distribution of displacements, with zero-point motion. This is the rms force that the harmonic constants miss in them, as a share of the whole, at the first of 100, 300 and 600 K where it passes 40%. A large share need not shift an element's mean frequency much.

| T (K) | All atoms of S1 | H | N | S | Sr |
| --- | --- | --- | --- | --- | --- |
| 100 | 52% | 53% | 53% | 13% | 24% |

No bar covers anharmonicity beyond the quasi-harmonic level or the functional's error. The test against DFT enters only as overall ratios of the forces in a fixed cell, and strains nothing, so the potential's error can be far over these bars, most of all in the bulk modulus. In S1 52% of the rms force at 100 K isn't harmonic, so its values at that temperature and above are rough. No separate long-range electric term is added to the phonons, so the splitting of longitudinal from transverse optical modes is missing at Γ and rough near it. Values above room temperature assume that the phase survives.

## Powder patterns and thermal motion of polymorph S1

DFT here is VASP in r²SCAN+rVV10.

The phonons here are calculated in the learned interatomic potential that was used for the structure search.

A powder pattern is how a laboratory would recognise the phase. The lines' places follow from the cell by Bragg's law, λ = 2d sin θ, and their strengths from the structure factor F = Σ f·exp(−2π² g·U·g)·exp(2πi g·r), summed over the atoms. Here g is the reciprocal vector of length 1/d, r an atom's place, U its tensor of mean square displacements, and f its scattering strength. For X-rays f starts at the atomic number and falls with sin θ/λ, and for neutrons it's a fixed length, which doesn't grow with the atomic number. Both come from standard tables for neutral, natural atoms. The wavelength is set to λ = 1.5406 Å (copper Kα₁) throughout.

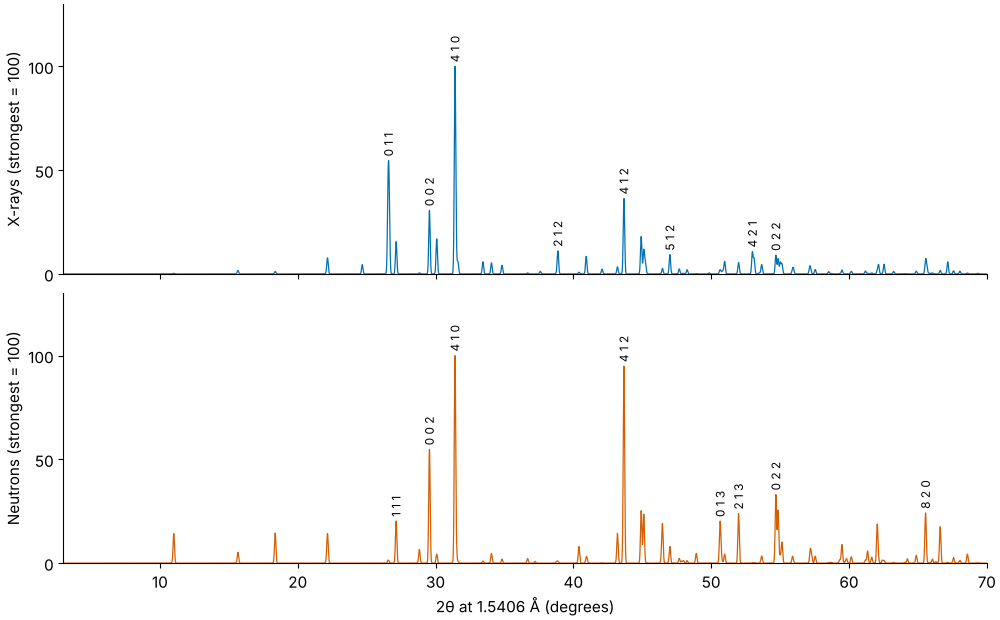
The calculated powder pattern of S1, for X-rays (top) and neutrons (bottom). Lines are given a full width of 0.12°, and some strong peaks are labelled, in the conventional cell of S1, by the reflection that adds the most at their top.

### Polymorph S1

DFT's static cell, in Pnma, has a = 15.961, b = 4.014 and c = 6.013 Å, with α = 90.0°, β = 90.0° and γ = 90.0°. The thermal strain comes from the learned potential's phonons in twelve strained cells. To first order it is the elastic compliance times Σ E·γ/V, where E is a mode's energy with its zero-point part, γ its Grüneisen tensor and V the volume. At 300 K that gives 0.66%, 0.46% and 0.44% along a, b and c. The cell then has a = 16.066, b = 4.032 and c = 6.040 Å, with α = 90.0°, β = 90.0° and γ = 90.0°, which is 1.6% larger in volume. The fractional coordinates are left as DFT's.

#### Thermal motion

An atom of mass m has U = Σ E·e·e*/(m·ω²), averaged over the mesh's wave vectors and summed over the branches, where E is a mode's energy with its zero-point part and e the atom's part of its eigenvector. These come from the learned potential's harmonic phonons, on a mesh of 18×12×4. A finite mesh misses a little of the longest waves' motion. At 300 K the distinct sites have the following, in Å², with B = 8π²U for the mean.

| Element and Wyckoff letter | x | y | z | Least U | Middle | Greatest | Mean U | B |
| --- | --- | --- | --- | --- | --- | --- | --- | --- |
| H c | 0.6572 | 0.2500 | 0.5859 | 0.0142 | 0.0407 | 0.0450 | 0.0333 | 2.63 |
| N c | 0.8164 | 0.7500 | 0.2432 | 0.0096 | 0.0097 | 0.0113 | 0.0102 | 0.81 |
| S c | 0.4264 | 0.2500 | 0.7491 | 0.0078 | 0.0086 | 0.0096 | 0.0087 | 0.69 |
| Sr c | 0.2066 | 0.2500 | 0.3542 | 0.0073 | 0.0073 | 0.0101 | 0.0082 | 0.65 |
| Sr c | 0.9344 | 0.2500 | 0.2481 | 0.0076 | 0.0086 | 0.0089 | 0.0084 | 0.66 |

| T (K) | Mean U of H | Mean U of N | Mean U of S | Mean U of Sr |
| --- | --- | --- | --- | --- |
| 0 | 0.0232 | 0.0044 | 0.0028 | 0.0017 |
| 100 | 0.0247 | 0.0053 | 0.0039 | 0.0032 |
| 200 | 0.0282 | 0.0075 | 0.0061 | 0.0057 |
| 300 | 0.0333 | 0.0102 | 0.0087 | 0.0083 |
| 400 | 0.0394 | 0.0131 | 0.0113 | 0.0110 |
| 600 | 0.0531 | 0.0191 | 0.0167 | 0.0164 |
| 900 | 0.0752 | 0.0283 | 0.0249 | 0.0245 |

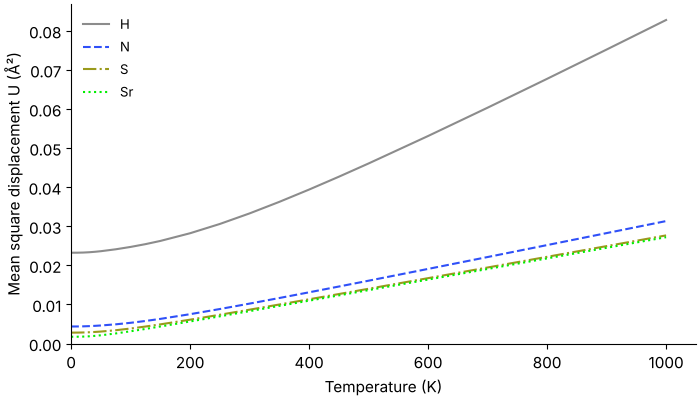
The harmonic mean square displacement along one direction in S1, averaged over directions and over each element's atoms. What remains at 0 K is zero-point motion.

#### The strongest X-ray line, worked through

For 4 1 0, d = 2.8457 Å, so 2θ = 31.41° and sin θ/λ = 0.1757 per Å. Each element's sum is over its atoms in the calculated cell of 20, and holds their phases and thermal factors.

| Element | f (electrons) | Sum, real part | Imaginary part |
| --- | --- | --- | --- |
| H | 0.64 | 2.615 | 0.000 |
| N | 4.96 | 3.887 | 0.000 |
| S | 11.79 | 3.766 | 0.000 |
| Sr | 31.04 | 7.392 | 0.000 |

Adding f times each sum gives |F| = 294.8 electrons. The line's strength is |F|² times the number of equivalent reflections, 4, times the Lorentz and polarisation factor (1 + cos²2θ)/(sin²θ·cos θ) = 24.5. Neutrons have the same form without the factor 1 + cos²2θ.

#### Lines

From 2θ = 3.1° to 70°, 82 distinct reflections reach 1% of the strongest for X-rays or for neutrons. Reflections that overlap are listed apart.

| h k l | d (Å) | 2θ (°) | Equivalents | X-ray F (electrons) | X-ray strength (strongest = 100) | Neutron F (fm) | Neutron strength (strongest = 100) |
| --- | --- | --- | --- | --- | --- | --- | --- |
| 2 0 0 | 8.0330 | 11.01 | 2 | 8.1 | 0.3 | 17.3 | 14.5 |
| 1 0 1 | 5.6534 | 15.66 | 4 | 18.9 | 1.8 | 10.5 | 5.4 |
| 2 0 1 | 4.8274 | 18.36 | 4 | 18.8 | 1.3 | 20.5 | 14.8 |
| 4 0 0 | 4.0165 | 22.11 | 2 | 31.8 | 1.2 | 13.8 | 2.3 |
| 3 0 1 | 4.0070 | 22.17 | 4 | 55.4 | 7.4 | 23.1 | 13.1 |
| 2 1 0 | 3.6038 | 24.68 | 4 | 49.5 | 4.7 | 0.4 | 0.0 |
| 0 1 1 | 3.3536 | 26.56 | 4 | 155.3 | 39.7 | 8.9 | 1.4 |
| 4 0 1 | 3.3445 | 26.63 | 4 | 146.0 | 34.9 | 4.9 | 0.4 |
| 1 1 1 | 3.2829 | 27.14 | 8 | 72.2 | 16.4 | 25.0 | 20.7 |
| 2 1 1 | 3.0948 | 28.83 | 8 | 14.7 | 0.6 | 15.1 | 6.8 |
| 0 0 2 | 3.0198 | 29.56 | 2 | 221.6 | 32.2 | 89.1 | 55.9 |
| 1 0 2 | 2.9678 | 30.09 | 4 | 118.6 | 17.7 | 18.1 | 4.4 |
| 4 1 0 | 2.8457 | 31.41 | 4 | 294.8 | 100.0 | 89.2 | 100.0 |
| 3 1 1 | 2.8423 | 31.45 | 8 | 49.2 | 5.6 | 8.6 | 1.8 |
| 5 0 1 | 2.8367 | 31.51 | 4 | 72.2 | 6.0 | 18.0 | 4.0 |
| 2 0 2 | 2.8267 | 31.63 | 4 | 71.2 | 5.7 | 7.8 | 0.8 |
| 6 0 0 | 2.6777 | 33.44 | 2 | 110.8 | 6.2 | 13.4 | 1.0 |
| 3 0 2 | 2.6304 | 34.06 | 4 | 76.3 | 5.6 | 20.9 | 4.7 |
| 4 1 1 | 2.5743 | 34.82 | 8 | 48.7 | 4.4 | 9.7 | 2.0 |
| 6 0 1 | 2.4479 | 36.68 | 4 | 25.1 | 0.5 | 15.5 | 2.3 |
| 1 1 2 | 2.3902 | 37.60 | 8 | 29.4 | 1.3 | 1.2 | 0.0 |
| 2 1 2 | 2.3146 | 38.88 | 8 | 89.6 | 11.6 | 7.3 | 0.9 |
| 6 1 0 | 2.2307 | 40.40 | 4 | 36.9 | 0.9 | 32.2 | 8.2 |
| 3 1 2 | 2.2031 | 40.93 | 8 | 82.1 | 8.7 | 10.7 | 1.8 |
| 5 0 2 | 2.2005 | 40.98 | 4 | 22.1 | 0.3 | 16.0 | 2.0 |
| 7 0 1 | 2.1455 | 42.08 | 4 | 63.0 | 2.4 | 6.0 | 0.3 |
| 6 1 1 | 2.0925 | 43.20 | 8 | 56.2 | 3.6 | 32.3 | 14.6 |
| 4 1 2 | 2.0710 | 43.67 | 8 | 185.0 | 38.1 | 83.7 | 96.7 |
| 0 2 0 | 2.0162 | 44.92 | 2 | 269.4 | 19.0 | 88.6 | 25.8 |
| 8 0 0 | 2.0083 | 45.11 | 2 | 214.7 | 11.9 | 85.9 | 24.0 |
| 6 0 2 | 2.0035 | 45.22 | 4 | 106.3 | 5.8 | 3.6 | 0.1 |
| 2 2 0 | 1.9555 | 46.40 | 4 | 6.7 | 0.0 | 17.6 | 1.9 |
| 2 0 3 | 1.9528 | 46.46 | 4 | 77.4 | 2.9 | 54.8 | 18.6 |
| 5 1 2 | 1.9316 | 47.00 | 8 | 101.7 | 9.8 | 25.9 | 8.2 |
| 8 0 1 | 1.9057 | 47.68 | 4 | 74.9 | 2.6 | 19.7 | 2.3 |
| 7 1 1 | 1.8941 | 47.99 | 8 | 19.7 | 0.4 | 10.2 | 1.2 |
| 3 0 3 | 1.8845 | 48.25 | 4 | 69.2 | 2.1 | 14.6 | 1.2 |
| 2 2 1 | 1.8605 | 48.92 | 8 | 14.4 | 0.2 | 20.5 | 4.8 |
| 0 1 3 | 1.8012 | 50.64 | 4 | 15.5 | 0.1 | 42.2 | 9.5 |
| 3 2 1 | 1.8011 | 50.64 | 8 | 44.2 | 1.6 | 20.4 | 4.4 |
| 4 0 3 | 1.7998 | 50.68 | 4 | 21.1 | 0.2 | 36.9 | 7.3 |
| 8 1 0 | 1.7977 | 50.75 | 4 | 45.3 | 0.8 | 16.9 | 1.5 |
| 6 1 2 | 1.7942 | 50.85 | 8 | 41.9 | 1.4 | 5.5 | 0.3 |
| 1 1 3 | 1.7900 | 50.98 | 8 | 90.0 | 6.4 | 20.5 | 4.4 |
| 2 1 3 | 1.7576 | 51.99 | 8 | 87.8 | 5.8 | 48.7 | 24.3 |
| 4 2 1 | 1.7267 | 52.99 | 8 | 123.1 | 10.9 | 4.2 | 0.2 |
| 8 1 1 | 1.7230 | 53.11 | 8 | 102.3 | 7.5 | 4.9 | 0.2 |
| 3 1 3 | 1.7072 | 53.64 | 8 | 57.6 | 2.3 | 13.7 | 1.8 |
| 5 0 3 | 1.7060 | 53.68 | 4 | 90.0 | 2.8 | 20.2 | 2.0 |
| 0 2 2 | 1.6768 | 54.69 | 4 | 168.6 | 9.5 | 84.2 | 33.5 |
| 8 0 2 | 1.6722 | 54.86 | 4 | 152.4 | 7.7 | 74.1 | 25.9 |
| 1 2 2 | 1.6678 | 55.02 | 8 | 93.5 | 5.8 | 19.1 | 3.4 |
| 7 1 2 | 1.6644 | 55.14 | 8 | 86.5 | 4.9 | 32.9 | 10.1 |
| 5 2 1 | 1.6434 | 55.90 | 8 | 58.1 | 2.1 | 16.9 | 2.6 |
| 2 2 2 | 1.6414 | 55.98 | 8 | 56.8 | 2.0 | 7.0 | 0.4 |
| 6 2 0 | 1.6107 | 57.14 | 4 | 89.5 | 2.4 | 11.0 | 0.5 |
| 6 0 3 | 1.6091 | 57.20 | 4 | 91.1 | 2.5 | 38.6 | 6.6 |
| 10 0 0 | 1.6066 | 57.30 | 2 | 36.3 | 0.2 | 36.2 | 2.9 |
| 3 2 2 | 1.6002 | 57.55 | 8 | 61.6 | 2.3 | 19.8 | 3.4 |
| 9 1 1 | 1.5758 | 58.53 | 8 | 45.4 | 1.2 | 6.7 | 0.4 |
| 6 2 1 | 1.5563 | 59.33 | 8 | 21.7 | 0.3 | 14.2 | 1.7 |
| 10 0 1 | 1.5526 | 59.49 | 4 | 84.9 | 2.0 | 46.9 | 9.1 |
| 8 1 2 | 1.5447 | 59.83 | 8 | 13.8 | 0.1 | 16.3 | 2.2 |
| 9 0 2 | 1.5367 | 60.17 | 4 | 70.8 | 1.3 | 27.6 | 3.1 |
| 7 0 3 | 1.5135 | 61.19 | 4 | 75.8 | 1.5 | 19.6 | 1.5 |
| 0 0 4 | 1.5099 | 61.35 | 2 | 54.7 | 0.4 | 54.9 | 6.0 |
| 1 0 4 | 1.5033 | 61.65 | 4 | 46.0 | 0.5 | 27.1 | 2.9 |
| 6 1 3 | 1.4945 | 62.05 | 8 | 51.3 | 1.3 | 49.3 | 18.9 |
| 10 1 0 | 1.4925 | 62.14 | 4 | 135.2 | 4.6 | 17.9 | 1.2 |
| 5 2 2 | 1.4866 | 62.42 | 8 | 18.8 | 0.2 | 13.6 | 1.4 |
| 2 0 4 | 1.4839 | 62.54 | 4 | 140.9 | 4.9 | 18.1 | 1.3 |
| 7 2 1 | 1.4692 | 63.24 | 8 | 51.5 | 1.3 | 7.3 | 0.4 |
| 10 1 1 | 1.4489 | 64.23 | 8 | 13.0 | 0.1 | 17.1 | 2.2 |
| 9 1 2 | 1.4360 | 64.88 | 8 | 55.5 | 1.4 | 22.9 | 3.8 |
| 8 2 0 | 1.4229 | 65.55 | 4 | 174.7 | 6.8 | 82.3 | 24.4 |
| 6 2 2 | 1.4212 | 65.64 | 8 | 88.4 | 3.5 | 2.5 | 0.0 |
| 4 0 4 | 1.4133 | 66.05 | 4 | 51.0 | 0.6 | 23.5 | 2.0 |
| 2 2 3 | 1.4027 | 66.62 | 8 | 63.7 | 1.8 | 50.5 | 18.0 |
| 2 1 4 | 1.3926 | 67.16 | 8 | 120.3 | 6.1 | 7.9 | 0.4 |
| 8 2 1 | 1.3849 | 67.59 | 8 | 61.7 | 1.6 | 20.0 | 2.8 |
| 3 2 3 | 1.3767 | 68.04 | 8 | 58.2 | 1.4 | 14.0 | 1.3 |
| 3 1 4 | 1.3672 | 68.59 | 8 | 33.5 | 0.5 | 24.9 | 4.2 |

### Limits

As a test, six supercells were drawn from the harmonic phonons' own distribution of displacements, with zero-point motion. This is the rms force that the harmonic constants miss in them, as a share of the whole, at the first of 100, 300 and 600 K where it passes 40%. A large share need not shift an element's mean frequency much.

| T (K) | All atoms of S1 | H | N | S | Sr |
| --- | --- | --- | --- | --- | --- |
| 100 | 52% | 53% | 53% | 13% | 24% |

Texture, absorption, anomalous scattering and diffuse scattering are left out. In S1 52% of the rms force at 100 K isn't harmonic, so its values at that temperature and above are rough. No separate long-range electric term is added to the phonons, so the splitting of longitudinal from transverse optical modes is missing at Γ and rough near it. Ordinary hydrogen gives neutrons a large incoherent background, and the deuteride's strengths would differ.

## Optical properties of Sr2HSN in polymorph S1

It is one ordered structure, in space group Pnma.

#### Set-up

The cell has 20 atoms, and these vectors in Å, which fix the axes x, y and z and all fractional coordinates: a₁ = (0.0000, 4.0138, 0.0000); a₂ = (0.0000, 0.0000, 6.0130); a₃ = (15.9608, 0.0000, 0.0000). The ground state is that of r²SCAN+rVV10 in VASP, at 600 eV on a 6×4×2 mesh, with 128 valence electrons.

```
       N       E                     dE             d eps       ncg     rms          rms(c)
DAV:   1    -0.268411245637E+03   -0.26841E+03   -0.14413E+01  6255   0.189E+01    0.282E+01
DAV:   2    -0.267423375046E+03    0.98787E+00   -0.54483E+00  6105   0.818E+00    0.184E+01
DAV:   3    -0.267435116461E+03   -0.11741E-01   -0.48835E-01  6120   0.314E+00    0.161E+00
DAV:   4    -0.267421923054E+03    0.13193E-01   -0.49268E-02  6825   0.115E+00    0.540E-01
DAV:   5    -0.267422407307E+03   -0.48425E-03   -0.87311E-03  5565   0.319E-01    0.499E-01
DAV:   6    -0.267422223182E+03    0.18412E-03   -0.16379E-03  6390   0.174E-01    0.118E-01
DAV:   7    -0.267422218561E+03    0.46218E-05   -0.18469E-04  6015   0.599E-02    0.863E-02
DAV:   8    -0.267422217217E+03    0.13437E-05   -0.20462E-05  4935   0.255E-02
   1 F= -.26742222E+03 E0= -.26742222E+03  d E =-.757807E-33
```

Its density was then held while many empty bands were found on other meshes. ε₂ is the sum of the squared dipoles of all the vertical transitions at each energy, integrated by tetrahedra, and ε₁ follows from it by the Kramers–Kronig relation. This treats electrons and holes as independent, so it has no excitons, no local fields and no transitions that need a phonon. These are the optical run's main settings.

```
ENCUT = 600
NBANDS = 184
ISMEAR = -5
SIGMA = 0.03
METAGGA = R2SCAN
LUSE_VDW = True
BPARAM = 11.95
CPARAM = 0.0093
ICHARG = 11
LOPTICS = True
OMEGAMAX = 120
NEDOS = 12001
CSHIFT = 1e-06
```

#### Convergence

On the 5×3×2 mesh VASP's real part begins with the static tensor:

```
  frequency dependent      REAL DIELECTRIC FUNCTION (independent particle, no local field effects) density-density
     E(ev)        X           Y           Z          XY          YZ          ZX
    0.000000    4.480473    4.472902    4.488586    0.000000   -0.000000    0.000000
```

On the 7×5×2 mesh VASP's real part begins with the static tensor:

```
  frequency dependent      REAL DIELECTRIC FUNCTION (independent particle, no local field effects) density-density
     E(ev)        X           Y           Z          XY          YZ          ZX
    0.000000    4.478772    4.444394    4.468383    0.000000   -0.000000    0.000000
```

| Mesh | Distinct points | Bands | Complete to (eV) | Least direct gap (eV) | ε₁(0) along x | Along y | Along z | Mean |
| --- | --- | --- | --- | --- | --- | --- | --- | --- |
| 5×3×2 | 12 | 190 | 22.68 | 2.888 | 4.481 | 4.473 | 4.489 | 4.481 |
| 7×5×2 | 24 | 190 | 22.68 | 2.888 | 4.479 | 4.444 | 4.468 | 4.464 |

A run is complete up to its top band's lowest level, measured from the valence top. VASP rounds the number of bands up to suit its processors, so two meshes can have unlike numbers. The finer mesh is the one used from here on. As a check, the static limit was also summed directly from the dipoles at the mesh's points, as ε = 1 + (8π e²/V) Σ w r²/ΔE, where r² is the squared dipole as a mean over x, y and z, with e² = 14.400 eV Å, V = 385.22 Å³ and w each point's weight with its spins. That gives 4.483, against 4.464 from VASP. Up to 20 eV, where both runs are complete, this sum is 4.202 on the coarser mesh and 4.172 on the finer. The table shows how this sum and the oscillator strengths build up with the transitions' energy.

| Up to (eV) | ε₁(0) so far | Electrons' worth of strength |
| --- | --- | --- |
| 3 | 1.006 | 0.01 |
| 4 | 1.219 | 0.82 |
| 5 | 1.722 | 3.70 |
| 6 | 2.240 | 8.08 |
| 7 | 2.692 | 13.43 |
| 8 | 3.108 | 19.97 |
| 9 | 3.450 | 26.83 |
| 10 | 3.697 | 33.04 |
| 12 | 3.899 | 39.72 |
| 14 | 4.009 | 44.85 |
| 16 | 4.084 | 49.49 |
| 18 | 4.129 | 53.13 |
| 20 | 4.172 | 57.55 |
| 22 | 4.251 | 67.36 |
| 24 | 4.348 | 81.66 |
| 26 | 4.417 | 93.61 |
| 28 | 4.449 | 100.11 |
| 30 | 4.464 | 103.56 |
| all | 4.483 | 109.51 |

A complete set of bands would give about the cell's 128 electrons, so 18 are missing, all in transitions above 22.68 eV. One electron's strength at the energy ΔE adds (4π e² ħ²/mV)/ΔE² = 3.58 eV²/ΔE² to the static permittivity. So the permittivity here is too low, by at most 18 × 3.58/22.68² = 0.13, and by less as far as those transitions lie higher.

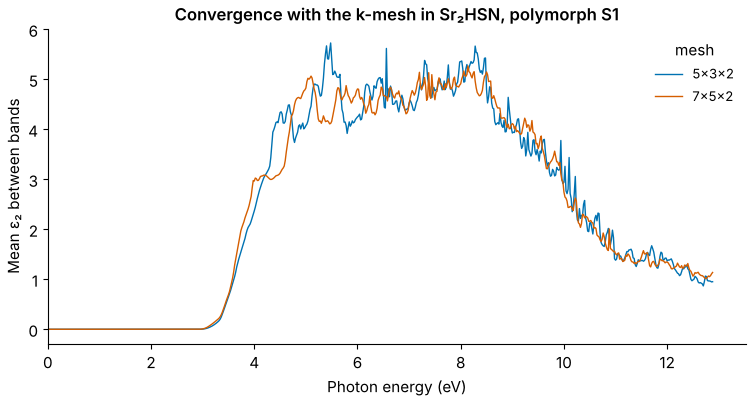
The mean ε₂ of transitions between bands on each k-mesh, as calculated, with no shift and no further smoothing.

#### The gap

The band edges were sought on the finer mesh and in a further run at the held density, at Γ and at the band edges' own points. These are VASP's levels in eV round the gap, where the edges and the least direct gap lie.

```
 k-point     1 :       0.0000    0.0000    0.0000
  band No.  band energies     occupation
     63       3.1593      2.00000
     64       3.1599      2.00000
     65       6.0480      0.00000
     66       6.4702      0.00000
```

So r²SCAN+rVV10 has the valence top at Γ and the conduction bottom at Γ, and its gap is 6.0480 − 3.1599 = 2.888 eV. The least direct gap is 2.888 eV, at Γ.

A semilocal functional tends to make gaps too narrow, so the levels were calculated again in the hybrid HSE06. A gap needs fewer k-points than a spectrum does. It was run at 500 eV on a 4×3×1 mesh, with the band edges' own points added at no weight where the mesh lacks them. r²SCAN was run first with the same settings and no rVV10, to give the starting orbitals and a gap to compare with.

```
 k-point     1 :       0.0000    0.0000    0.0000
  band No.  band energies     occupation
     63       3.1818      2.00000
     64       3.1823      2.00000
     65       6.1087      0.00000
     66       6.5498      0.00000
```

Its gap is 6.1087 − 3.1823 = 2.926 eV, and its least direct gap among these few points 2.926 eV. The hybrid then took these settings and cycles.

```
ENCUT = 500
NBANDS = 80
GGA = PE
LHFCALC = True
HFSCREEN = 0.20787
PRECFOCK = Fast
```

```
       N       E                     dE             d eps       ncg     rms          rms(c)
DAV:   1    -0.159439743206E+03   -0.15944E+03   -0.17919E+00   960   0.738E+00    0.136E+01
DAV:   2    -0.159457113741E+03   -0.17371E-01   -0.10247E-01  1460   0.165E+00    0.191E+01
DAV:   3    -0.159457950738E+03   -0.83700E-03   -0.48761E-03  1350   0.280E-01    0.153E+01
DAV:   4    -0.159457972442E+03   -0.21704E-04   -0.31081E-04   790   0.979E-02    0.116E+01
DAV:   5    -0.159457939829E+03    0.32613E-04   -0.15405E-04   710   0.860E-02    0.873E+00
DAV:   6    -0.159457940395E+03   -0.56560E-06   -0.12323E-04   660   0.736E-02    0.658E+00
DAV:   7    -0.159457959089E+03   -0.18695E-04   -0.98602E-05   660   0.705E-02
   1 F= -.15945796E+03 E0= -.15945796E+03  d E =-.896376E-23
```

These are its levels at every point that was run.

```
 k-point     1 :       0.0000    0.0000    0.0000
  band No.  band energies     occupation
     63       2.6707      2.00000
     64       2.6843      2.00000
     65       6.2516      0.00000
     66       6.5915      0.00000
 k-point     2 :       0.2500    0.0000    0.0000
  band No.  band energies     occupation
     63       2.3120      2.00000
     64       2.3245      2.00000
     65       6.8044      0.00000
     66       6.8865      0.00000
 k-point     3 :       0.5000    0.0000    0.0000
  band No.  band energies     occupation
     63       2.2702      2.00000
     64       2.2702      2.00000
     65       6.3847      0.00000
     66       6.3847      0.00000
 k-point     4 :       0.0000    0.3333    0.0000
  band No.  band energies     occupation
     63       2.5592      2.00000
     64       2.5947      2.00000
     65       6.5997      0.00000
     66       7.3870      0.00000
 k-point     5 :       0.2500    0.3333    0.0000
  band No.  band energies     occupation
     63       2.2958      2.00000
     64       2.2993      2.00000
     65       7.6497      0.00000
     66       7.7585      0.00000
 k-point     6 :       0.5000    0.3333    0.0000
  band No.  band energies     occupation
     63       2.2429      2.00000
     64       2.2429      2.00000
     65       7.2853      0.00000
     66       7.2853      0.00000
```

The valence top lies at Γ and the conduction bottom at Γ, so the gap is 6.2516 − 2.6843 = 3.567 eV. Among these points the least direct gap is 3.567 eV, at Γ. At the same settings the hybrid thus changes the gap by +0.641 eV. Those settings, with no rVV10, a lower cutoff and fewer points, take the gap from r²SCAN+rVV10's 2.888 to 2.926 eV, which no error bar here covers. Against the gap of the spectrum's own bands, HSE06's lies 3.5673 − 2.8881 = 0.6792 eV higher. Moving all their empty levels up by that puts their least direct gap at 2.888 + 0.679 = 3.57 eV.

For an error bar both were run again on a 3×2×1 mesh. First r²SCAN, then HSE06:

```
 k-point     1 :       0.0000    0.0000    0.0000
  band No.  band energies     occupation
     63       3.1885      2.00000
     64       3.1888      2.00000
     65       6.1098      0.00000
     66       6.5522      0.00000
```

```
 k-point     1 :       0.0000    0.0000    0.0000
  band No.  band energies     occupation
     63       2.6757      2.00000
     64       2.6846      2.00000
     65       6.2570      0.00000
     66       6.5992      0.00000
```

Here the gaps are 6.1098 − 3.1888 = 2.921 eV and 6.2570 − 2.6846 = 3.572 eV, so the hybrid's change is +0.651 eV. HSE06's gaps on the two meshes differ by |3.5673 − 3.5724| = 0.0051 eV.

Heavy atoms' orbitals make up part of the band edges, so r²SCAN was also run with spinors and spin–orbit coupling, self-consistently on a 3×2×1 mesh with the band edges' own points added. Without the coupling it gave edges that are already printed above. These are the edges with it, where each level holds one electron.

```
 k-point     1 :       0.0000    0.0000    0.0000
  band No.  band energies     occupation
    125       3.1695      1.00000
    126       3.1695      1.00000
    127       3.2091      1.00000
    128       3.2091      1.00000
    129       6.1094      0.00000
    130       6.1094      0.00000
    131       6.5519      0.00000
    132       6.5519      0.00000
```

The gap goes from 6.1098 − 3.1888 = 2.921 eV to 6.1094 − 3.2091 = 2.900 eV, a change of -0.021 eV. Added to HSE06's gap, that gives 3.55 eV. The spectrum below leaves the coupling out.

#### Which transitions are allowed

A transition's oscillator strength along an axis is f = ΔE |r|² / (ħ²/2m), with r the dipole between its two states, read from VASP's file WAVEDER. It is added up over degenerate levels, for one spin. ħ²/2m is 3.810 eV Å². Here and below, physical constants are CODATA's. V1 is the highest filled band and C1 the lowest empty one. Here a transition counts as allowed if f reaches 0.05 along some axis, as forbidden if it stays under 0.001, and as weak in between. These are the lowest at the points of the further run, among those from at most the 11 highest filled bands to at most the 7 lowest empty ones, with r²SCAN+rVV10's own energies.

At Γ:

| ΔE (eV) | From | To | r² along x, y, z (Å²) | f along x | f along y | f along z | Kind |
| --- | --- | --- | --- | --- | --- | --- | --- |
| 2.888 | V1+2 (N p 66% and S p 22%) | C1 (Sr d 97%) | 0.0000, 0.0000, 0.0000 | 0.0000 | 0.0000 | 0.0000 | forbidden |
| 2.947 | V3 (N p 72% and S p 15%) | C1 (Sr d 97%) | 1.9134, 0.0000, 0.0000 | 1.4800 | 0.0000 | 0.0000 | allowed |
| 3.005 | V4 (N p 77%) | C1 (Sr d 97%) | 0.0000, 1.2935, 0.0000 | 0.0000 | 1.0201 | 0.0000 | allowed |
| 3.087 | V5 (N p 77% and Sr d 12%) | C1 (Sr d 97%) | 0.0000, 0.0000, 0.0000 | 0.0000 | 0.0000 | 0.0000 | forbidden |
| 3.311 | V1+2 (N p 66% and S p 22%) | C2 (Sr s 49%, N s 18% and S s 13%) | 1.5488, 2.0879, 0.0000 | 1.3458 | 1.8143 | 0.0000 | allowed |
| 3.340 | V6 (N p 77% and Sr d 17%) | C1 (Sr d 97%) | 0.0000, 0.0000, 0.0000 | 0.0000 | 0.0000 | 0.0000 | forbidden |
| 3.369 | V3 (N p 72% and S p 15%) | C2 (Sr s 49%, N s 18% and S s 13%) | 0.0000, 0.0000, 0.0000 | 0.0000 | 0.0000 | 0.0000 | forbidden |
| 3.427 | V4 (N p 77%) | C2 (Sr s 49%, N s 18% and S s 13%) | 0.0000, 0.0000, 0.0000 | 0.0000 | 0.0000 | 0.0000 | forbidden |
| 3.510 | V5 (N p 77% and Sr d 12%) | C2 (Sr s 49%, N s 18% and S s 13%) | 0.0000, 0.0000, 0.0000 | 0.0000 | 0.0000 | 0.0000 | forbidden |
| 3.533 | V7 (S p 66%, Sr d 15% and N p 14%) | C1 (Sr d 97%) | 0.0000, 0.0000, 0.0000 | 0.0000 | 0.0000 | 0.0000 | forbidden |
| 3.560 | V8 (N p 74%) | C1 (Sr d 97%) | 0.0000, 0.0000, 0.0508 | 0.0000 | 0.0000 | 0.0475 | weak |
| 3.565 | V9 (N p 65%, S p 13% and Sr d 10%) | C1 (Sr d 97%) | 0.0000, 0.0000, 0.0000 | 0.0000 | 0.0000 | 0.0000 | forbidden |

The lowest transition, at Γ, goes from N p 66% and S p 22% to Sr d 97%. It is forbidden. The lowest allowed one at the points listed lies 0.059 eV higher, at Γ.

#### The spectrum

These are rows of VASP's imaginary part, every 0.1 eV and then every 0.5, on the 7×5×2 mesh, from just under the gap, before any shift.

```
  frequency dependent IMAGINARY DIELECTRIC FUNCTION (independent particle, no local field effects) density-density
     E(ev)      X         Y         Z        XY        YZ        ZX
    2.600000    0.000000    0.000000    0.000000    0.000000    0.000000    0.000000
    2.700000    0.000000    0.000000    0.000000    0.000000    0.000000    0.000000
    2.800000    0.000000    0.000000    0.000000    0.000000    0.000000    0.000000
    2.900000    0.000111    0.000040    0.000001    0.000000   -0.000000    0.000000
    3.000000    0.017725    0.004000    0.000219    0.000000    0.000000    0.000000
    3.100000    0.097685    0.042064    0.001273    0.000000    0.000000    0.000000
    3.200000    0.220999    0.133863    0.003270    0.000000    0.000000    0.000000
    3.300000    0.363989    0.243348    0.006052    0.000000    0.000000    0.000000
    3.400000    0.620992    0.487674    0.071377    0.000000   -0.000000    0.000000
    3.500000    0.966459    0.852189    0.252056    0.000000    0.000000    0.000000
    3.600000    1.485233    1.309258    0.618990    0.000000    0.000000    0.000000
    3.700000    2.039450    1.701810    1.506927    0.000000    0.000000    0.000000
    3.800000    2.337510    1.989499    2.130567    0.000000    0.000000    0.000000
    3.900000    2.699209    2.415493    2.310283    0.000000   -0.000000    0.000000
    4.000000    3.508915    2.790175    2.587793    0.000000    0.000000    0.000000
    4.100000    3.778760    2.727622    2.523860    0.000000   -0.000000    0.000000
    4.200000    3.889167    2.915353    2.434519    0.000000    0.000000    0.000000
    4.300000    3.655071    3.092967    2.267294    0.000000    0.000000    0.000000
    4.400000    3.624740    3.357826    2.169301    0.000000   -0.000000    0.000000
    4.500000    3.656739    3.508052    2.197719    0.000000    0.000000    0.000000
    4.600000    3.772870    3.915564    2.406639    0.000000    0.000000    0.000000
    4.700000    4.008272    4.399451    3.930991    0.000000    0.000000    0.000000
    4.800000    4.230515    5.104621    4.375203    0.000000    0.000000    0.000000
    4.900000    4.194036    5.384230    4.250865    0.000000   -0.000000    0.000000
    5.000000    4.444513    5.222642    4.775989    0.000000   -0.000000    0.000000
    5.100000    4.283343    5.268906    5.683088    0.000000   -0.000000    0.000000
    5.200000    3.871289    4.884067    5.074081    0.000000    0.000000    0.000000
    5.300000    3.679600    3.942692    4.681365    0.000000    0.000000    0.000000
    5.400000    3.560295    4.109148    4.815694    0.000000   -0.000000    0.000000
    5.500000    3.524123    4.095096    4.845100    0.000000    0.000000    0.000000
    5.600000    4.263446    4.567742    5.493880    0.000000    0.000000    0.000000
    5.700000    3.943883    4.319278    5.479165    0.000000    0.000000    0.000000
    5.800000    4.247062    4.157851    5.859378    0.000000    0.000000    0.000000
    5.900000    4.024178    4.263910    5.364752    0.000000    0.000000    0.000000
    6.000000    4.249112    4.834093    5.339433    0.000000   -0.000000    0.000000
    6.100000    4.267400    4.352667    5.197349    0.000000    0.000000    0.000000
    6.200000    4.052861    4.338204    4.924201    0.000000    0.000000    0.000000
    6.300000    4.037420    4.200852    4.728716    0.000000   -0.000000    0.000000
    6.400000    4.149385    4.882956    4.784686    0.000000    0.000000    0.000000
    6.500000    4.532868    4.589492    4.950572    0.000000   -0.000000    0.000000
    6.600000    4.621686    4.349033    5.089020    0.000000    0.000000    0.000000
    6.700000    4.587570    4.372553    4.999615    0.000000   -0.000000    0.000000
    6.800000    4.827861    4.584739    5.062158    0.000000    0.000000    0.000000
    6.900000    4.344340    4.368628    4.729563    0.000000   -0.000000    0.000000
    7.000000    4.439531    4.361077    4.757799    0.000000    0.000000    0.000000
    7.100000    4.627454    4.537747    4.822084    0.000000   -0.000000    0.000000
    7.200000    5.223537    5.063299    5.243597    0.000000    0.000000    0.000000
    7.300000    4.795910    4.663799    5.372245    0.000000    0.000000    0.000000
    7.400000    4.551684    4.378193    4.991794    0.000000    0.000000    0.000000
    7.500000    4.675345    4.281922    4.766565    0.000000   -0.000000    0.000000
    7.600000    5.380032    4.544571    4.766800    0.000000   -0.000000    0.000000
    7.700000    5.779141    4.699116    4.570747    0.000000    0.000000    0.000000
    7.800000    5.328612    4.352770    4.789044    0.000000    0.000000    0.000000
    7.900000    4.831042    4.329518    5.460734    0.000000   -0.000000    0.000000
    8.000000    4.586113    4.667610    5.470879    0.000000    0.000000    0.000000
    8.100000    5.024860    4.515575    5.733230    0.000000   -0.000000    0.000000
    8.200000    5.127449    4.585188    5.530721    0.000000   -0.000000    0.000000
    8.300000    5.140915    4.171120    5.174096    0.000000   -0.000000    0.000000
    8.400000    5.067952    4.189699    4.866097    0.000000    0.000000    0.000000
    8.500000    5.578287    4.961868    4.688732    0.000000   -0.000000    0.000000
    8.600000    4.962655    4.360359    4.526569    0.000000    0.000000    0.000000
    8.700000    4.865338    4.210411    4.279676    0.000000    0.000000    0.000000
    8.800000    4.684499    3.895719    4.040234    0.000000    0.000000    0.000000
    8.900000    4.607879    3.794737    3.659580    0.000000   -0.000000    0.000000
    9.000000    4.586051    4.060924    3.704492    0.000000    0.000000    0.000000
    9.100000    3.965278    4.340450    3.601209    0.000000    0.000000    0.000000
    9.200000    4.097625    4.297519    3.699866    0.000000   -0.000000    0.000000
    9.300000    4.181385    4.296151    3.608842    0.000000   -0.000000    0.000000
    9.400000    4.171046    4.291563    3.341240    0.000000    0.000000    0.000000
    9.500000    3.762676    3.752198    3.221988    0.000000    0.000000    0.000000
    9.600000    3.633662    3.808263    3.216182    0.000000    0.000000    0.000000
    9.700000    3.258748    3.571114    3.004531    0.000000    0.000000    0.000000
    9.800000    3.768251    3.860432    2.797543    0.000000    0.000000    0.000000
    9.900000    3.628548    3.465772    2.782449    0.000000   -0.000000    0.000000
   10.000000    2.839911    3.064912    2.329413    0.000000    0.000000    0.000000
   10.100000    2.446965    2.772853    2.018107    0.000000    0.000000    0.000000
   10.200000    2.785658    3.078488    1.866523    0.000000    0.000000    0.000000
   10.300000    2.051476    2.567128    1.720853    0.000000   -0.000000    0.000000
   10.400000    2.222574    2.656809    1.762179    0.000000    0.000000    0.000000
   10.500000    2.242595    2.462354    1.741892    0.000000    0.000000    0.000000
   10.600000    2.148208    2.432598    1.588528    0.000000    0.000000    0.000000
   10.700000    1.598275    2.219292    1.524669    0.000000    0.000000    0.000000
   10.800000    1.598573    2.085494    1.513999    0.000000    0.000000    0.000000
   10.900000    1.617792    1.782036    1.452049    0.000000    0.000000    0.000000
   11.000000    1.365854    1.533272    1.624930    0.000000   -0.000000    0.000000
   11.100000    1.253021    1.507569    1.467987    0.000000    0.000000    0.000000
   11.200000    1.362488    1.486219    1.766771    0.000000   -0.000000    0.000000
   11.300000    1.228423    1.343651    1.539542    0.000000   -0.000000    0.000000
   11.400000    1.155283    1.155281    1.611829    0.000000   -0.000000    0.000000
   11.500000    1.262438    1.544419    1.511895    0.000000   -0.000000    0.000000
   11.600000    1.393514    1.511427    1.680804    0.000000   -0.000000    0.000000
   11.700000    1.158091    1.365507    1.440465    0.000000    0.000000    0.000000
   11.800000    1.073376    1.305457    1.383595    0.000000   -0.000000    0.000000
   11.900000    1.196723    1.373004    1.574486    0.000000   -0.000000    0.000000
   12.000000    1.188782    1.337494    1.504120    0.000000    0.000000    0.000000
   12.100000    1.007185    1.086712    1.520981    0.000000   -0.000000    0.000000
   12.200000    1.283791    1.214061    1.516570    0.000000   -0.000000    0.000000
   12.300000    1.136102    1.054290    1.450420    0.000000    0.000000    0.000000
   12.400000    1.053761    1.485491    1.430367    0.000000    0.000000    0.000000
   12.500000    0.910684    1.144868    1.117751    0.000000    0.000000    0.000000
   12.600000    0.956736    1.234323    1.245915    0.000000    0.000000    0.000000
   12.700000    0.865832    1.071714    1.232972    0.000000   -0.000000    0.000000
   12.800000    0.928724    1.130365    1.122138    0.000000   -0.000000    0.000000
   13.000000    0.908968    1.004156    1.333322    0.000000    0.000000    0.000000
   13.500000    0.992727    1.026094    1.101266    0.000000   -0.000000    0.000000
   14.000000    1.056701    1.000078    1.287143    0.000000    0.000000    0.000000
   14.500000    0.796457    0.696531    1.071904    0.000000    0.000000    0.000000
   15.000000    0.780713    0.826860    0.830016    0.000000   -0.000000    0.000000
   15.500000    0.891148    0.738911    1.008048    0.000000    0.000000    0.000000
   16.000000    0.720374    0.626306    0.697558    0.000000    0.000000    0.000000
   16.500000    0.592835    0.617124    0.927063    0.000000   -0.000000    0.000000
   17.000000    0.444160    0.525259    0.633803    0.000000    0.000000    0.000000
   17.500000    0.480894    0.523032    0.625920    0.000000    0.000000    0.000000
   18.000000    0.450334    0.480859    0.557040    0.000000   -0.000000    0.000000
   18.500000    0.402851    0.374198    0.426112    0.000000    0.000000    0.000000
   19.000000    0.424251    0.395378    0.367192    0.000000    0.000000    0.000000
   19.500000    0.901785    0.890866    0.856593    0.000000    0.000000    0.000000
   20.000000    1.022813    1.152798    1.024631    0.000000   -0.000000    0.000000
   20.500000    1.273670    1.269115    1.427534    0.000000    0.000000    0.000000
   21.000000    1.394224    1.331003    1.402022    0.000000    0.000000    0.000000
   21.500000    1.281856    1.103983    1.439660    0.000000    0.000000    0.000000
   22.000000    1.616309    1.305419    1.620061    0.000000   -0.000000    0.000000
   22.500000    1.386815    1.294784    1.502189    0.000000    0.000000    0.000000
```

Every transition under 30 eV was moved up by the 0.679 eV that brings the gap to HSE06's, with its dipole kept, and ε₁ was found again. That takes the mean static permittivity from 4.46 to 4.16, with principal values from 4.14 to 4.17.

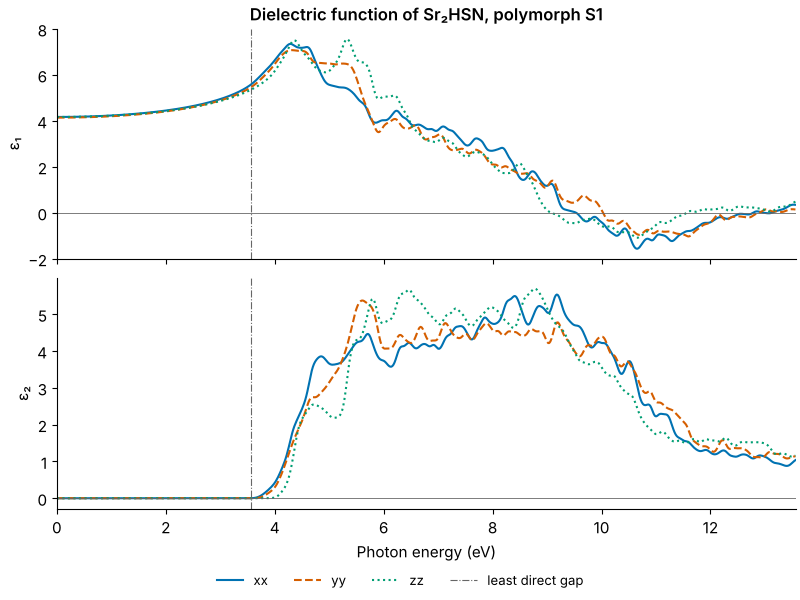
The real (top) and imaginary (bottom) diagonal parts of the dielectric tensor from independent transitions in r²SCAN+rVV10, moved up by 0.68 eV to HSE06's gap, smoothed by 0.05 eV.

The table gives the tensor that results, in the axes above, each value as a mean over 0.02 eV. The complex index is n + ik = √ε, the absorption coefficient is α = 4πk/λ, and the reflectance face on is |(√ε − 1)/(√ε + 1)|². In the table n, k and α are those of the mean of the tensor's diagonal, and R is the mean over its three principal polarisations.

| Energy (eV) | ε₁ xx | ε₁ yy | ε₁ zz | ε₂ xx | ε₂ yy | ε₂ zz | n | k | α (1/µm) | R (%) |
| --- | --- | --- | --- | --- | --- | --- | --- | --- | --- | --- |
| 0.0 | 4.17 | 4.14 | 4.17 | 0.00 | 0.00 | 0.00 | 2.040 | 0.000 | 0.00 | 11.7 |
| 0.5 | 4.19 | 4.16 | 4.18 | 0.00 | 0.00 | 0.00 | 2.043 | 0.000 | 0.00 | 11.8 |
| 1.0 | 4.23 | 4.20 | 4.23 | 0.00 | 0.00 | 0.00 | 2.054 | 0.000 | 0.00 | 11.9 |
| 1.5 | 4.32 | 4.28 | 4.31 | 0.00 | 0.00 | 0.00 | 2.074 | 0.000 | 0.00 | 12.2 |
| 2.0 | 4.45 | 4.41 | 4.43 | 0.00 | 0.00 | 0.00 | 2.104 | 0.000 | 0.00 | 12.7 |
| 2.5 | 4.64 | 4.60 | 4.60 | 0.00 | 0.00 | 0.00 | 2.148 | 0.000 | 0.00 | 13.3 |
| 2.6 | 4.69 | 4.65 | 4.65 | 0.00 | 0.00 | 0.00 | 2.159 | 0.000 | 0.00 | 13.5 |
| 2.7 | 4.75 | 4.70 | 4.69 | 0.00 | 0.00 | 0.00 | 2.171 | 0.000 | 0.00 | 13.6 |
| 2.8 | 4.81 | 4.76 | 4.75 | 0.00 | 0.00 | 0.00 | 2.184 | 0.000 | 0.00 | 13.8 |
| 2.9 | 4.87 | 4.82 | 4.80 | 0.00 | 0.00 | 0.00 | 2.198 | 0.000 | 0.00 | 14.0 |
| 3.0 | 4.95 | 4.89 | 4.86 | 0.00 | 0.00 | 0.00 | 2.213 | 0.000 | 0.00 | 14.3 |
| 3.1 | 5.03 | 4.96 | 4.93 | 0.00 | 0.00 | 0.00 | 2.230 | 0.000 | 0.00 | 14.5 |
| 3.2 | 5.12 | 5.05 | 5.00 | 0.00 | 0.00 | 0.00 | 2.249 | 0.000 | 0.00 | 14.8 |
| 3.3 | 5.22 | 5.14 | 5.09 | 0.00 | 0.00 | 0.00 | 2.269 | 0.000 | 0.00 | 15.1 |
| 3.4 | 5.34 | 5.25 | 5.18 | 0.00 | 0.00 | 0.00 | 2.292 | 0.000 | 0.00 | 15.4 |
| 3.5 | 5.47 | 5.37 | 5.28 | 0.00 | 0.00 | 0.00 | 2.318 | 0.000 | 0.00 | 15.8 |
| 3.6 | 5.64 | 5.52 | 5.40 | 0.00 | 0.00 | 0.00 | 2.349 | 0.000 | 0.00 | 16.2 |
| 3.7 | 5.87 | 5.70 | 5.53 | 0.03 | 0.01 | 0.00 | 2.387 | 0.003 | 0.09 | 16.8 |
| 3.8 | 6.11 | 5.94 | 5.69 | 0.12 | 0.06 | 0.00 | 2.432 | 0.012 | 0.48 | 17.4 |
| 3.9 | 6.35 | 6.18 | 5.89 | 0.25 | 0.16 | 0.00 | 2.477 | 0.027 | 1.09 | 18.1 |
| 4.0 | 6.63 | 6.46 | 6.15 | 0.40 | 0.27 | 0.01 | 2.533 | 0.044 | 1.80 | 18.8 |
| 4.1 | 6.95 | 6.79 | 6.53 | 0.70 | 0.56 | 0.12 | 2.601 | 0.088 | 3.66 | 19.8 |
| 4.2 | 7.20 | 7.02 | 6.90 | 1.05 | 0.94 | 0.29 | 2.657 | 0.143 | 6.07 | 20.7 |
| 4.3 | 7.44 | 7.09 | 7.41 | 1.74 | 1.39 | 0.73 | 2.715 | 0.237 | 10.35 | 21.7 |
| 4.4 | 7.20 | 7.05 | 7.55 | 2.10 | 1.77 | 1.73 | 2.718 | 0.344 | 15.32 | 22.0 |
| 4.5 | 7.17 | 7.06 | 7.03 | 2.42 | 2.08 | 2.19 | 2.694 | 0.414 | 18.87 | 22.0 |
| 4.6 | 7.24 | 7.01 | 6.79 | 2.80 | 2.54 | 2.37 | 2.691 | 0.477 | 22.26 | 22.3 |
| 4.7 | 6.86 | 6.52 | 6.44 | 3.68 | 2.78 | 2.62 | 2.634 | 0.574 | 27.35 | 22.2 |
| 4.8 | 6.31 | 6.55 | 6.21 | 3.85 | 2.80 | 2.53 | 2.589 | 0.590 | 28.71 | 21.8 |
| 4.9 | 5.75 | 6.49 | 6.12 | 3.86 | 2.95 | 2.42 | 2.547 | 0.604 | 30.01 | 21.4 |
| 5.0 | 5.55 | 6.50 | 6.14 | 3.63 | 3.14 | 2.22 | 2.533 | 0.592 | 29.98 | 21.2 |
| 5.1 | 5.51 | 6.43 | 6.43 | 3.64 | 3.40 | 2.17 | 2.547 | 0.603 | 31.15 | 21.5 |
| 5.2 | 5.44 | 6.51 | 6.82 | 3.67 | 3.61 | 2.22 | 2.576 | 0.614 | 32.36 | 21.9 |
| 5.3 | 5.46 | 6.49 | 7.74 | 3.83 | 4.00 | 2.82 | 2.648 | 0.670 | 35.99 | 23.2 |
| 5.4 | 5.30 | 6.42 | 7.30 | 4.09 | 4.57 | 4.14 | 2.644 | 0.807 | 44.15 | 24.1 |
| 5.5 | 5.06 | 5.89 | 6.60 | 4.26 | 5.24 | 4.34 | 2.579 | 0.894 | 49.85 | 24.2 |
| 5.6 | 4.80 | 5.14 | 6.60 | 4.22 | 5.43 | 4.36 | 2.524 | 0.925 | 52.49 | 24.1 |
| 5.7 | 4.58 | 4.55 | 6.46 | 4.64 | 5.27 | 4.96 | 2.488 | 0.996 | 57.55 | 24.5 |
| 5.8 | 3.91 | 3.93 | 5.54 | 4.19 | 5.19 | 5.68 | 2.364 | 1.062 | 62.44 | 24.0 |
| 5.9 | 3.91 | 3.25 | 4.79 | 3.79 | 4.51 | 4.84 | 2.226 | 0.984 | 58.82 | 21.8 |
| 6.0 | 4.11 | 3.87 | 5.13 | 3.81 | 3.99 | 4.76 | 2.283 | 0.917 | 55.74 | 21.3 |
| 6.1 | 4.10 | 3.90 | 5.02 | 3.58 | 4.11 | 4.82 | 2.276 | 0.916 | 56.63 | 21.3 |
| 6.2 | 4.45 | 4.15 | 5.22 | 3.62 | 4.20 | 4.98 | 2.333 | 0.914 | 57.43 | 21.8 |
| 6.3 | 4.29 | 3.85 | 4.81 | 4.27 | 4.59 | 5.64 | 2.323 | 1.040 | 66.40 | 23.3 |
| 6.4 | 4.22 | 3.66 | 4.37 | 4.14 | 4.30 | 5.49 | 2.266 | 1.025 | 66.47 | 22.6 |
| 6.5 | 3.81 | 3.69 | 3.69 | 4.24 | 4.14 | 5.64 | 2.203 | 1.061 | 69.87 | 22.6 |
| 6.6 | 3.82 | 3.91 | 3.61 | 4.06 | 4.43 | 5.41 | 2.209 | 1.049 | 70.14 | 22.5 |
| 6.7 | 3.75 | 3.28 | 3.27 | 4.25 | 4.86 | 5.29 | 2.160 | 1.110 | 75.38 | 23.0 |
| 6.8 | 3.57 | 3.14 | 3.09 | 4.25 | 4.22 | 5.06 | 2.101 | 1.073 | 73.93 | 22.0 |
| 6.9 | 3.86 | 3.29 | 3.18 | 4.19 | 4.35 | 4.97 | 2.134 | 1.055 | 73.78 | 22.0 |
| 7.0 | 3.56 | 3.42 | 3.04 | 3.94 | 4.28 | 4.79 | 2.100 | 1.033 | 73.28 | 21.4 |
| 7.1 | 3.83 | 3.28 | 3.34 | 4.22 | 4.84 | 4.86 | 2.155 | 1.077 | 77.51 | 22.5 |
| 7.2 | 3.52 | 2.77 | 3.11 | 4.39 | 4.59 | 5.05 | 2.093 | 1.117 | 81.48 | 22.6 |
| 7.3 | 3.55 | 2.75 | 3.09 | 4.80 | 4.39 | 5.27 | 2.106 | 1.144 | 84.66 | 23.1 |
| 7.4 | 3.32 | 2.74 | 2.65 | 4.64 | 4.26 | 4.98 | 2.045 | 1.131 | 84.86 | 22.5 |
| 7.5 | 2.87 | 2.72 | 2.36 | 4.53 | 4.58 | 4.88 | 2.002 | 1.164 | 88.51 | 22.8 |
| 7.6 | 2.93 | 2.50 | 2.51 | 4.25 | 4.26 | 4.66 | 1.971 | 1.114 | 85.78 | 21.7 |
| 7.7 | 3.34 | 2.84 | 2.74 | 4.59 | 4.50 | 4.78 | 2.057 | 1.124 | 87.69 | 22.5 |
| 7.8 | 3.20 | 2.66 | 2.59 | 4.71 | 4.61 | 4.87 | 2.039 | 1.160 | 91.68 | 23.0 |
| 7.9 | 2.47 | 2.20 | 2.35 | 4.73 | 4.80 | 5.08 | 1.968 | 1.237 | 99.08 | 23.9 |
| 8.0 | 2.44 | 1.99 | 1.92 | 4.82 | 4.52 | 5.21 | 1.925 | 1.260 | 102.17 | 24.1 |
| 8.1 | 2.84 | 2.32 | 1.93 | 4.56 | 4.38 | 4.97 | 1.945 | 1.192 | 97.90 | 23.0 |
| 8.2 | 3.03 | 2.03 | 1.74 | 5.12 | 4.33 | 4.79 | 1.940 | 1.223 | 101.65 | 23.6 |
| 8.3 | 2.31 | 1.93 | 1.68 | 5.33 | 4.64 | 4.75 | 1.906 | 1.288 | 108.33 | 24.5 |
| 8.4 | 2.04 | 1.87 | 1.93 | 5.55 | 4.40 | 4.58 | 1.893 | 1.279 | 108.92 | 24.2 |
| 8.5 | 1.44 | 1.68 | 2.31 | 5.23 | 4.30 | 4.90 | 1.864 | 1.290 | 111.11 | 24.5 |
| 8.6 | 1.38 | 1.68 | 1.80 | 4.79 | 4.28 | 5.51 | 1.837 | 1.323 | 115.33 | 25.0 |
| 8.7 | 1.91 | 1.59 | 1.51 | 4.70 | 4.78 | 5.55 | 1.864 | 1.344 | 118.51 | 25.5 |
| 8.8 | 1.89 | 1.46 | 0.89 | 5.09 | 4.52 | 5.69 | 1.832 | 1.393 | 124.24 | 26.4 |
| 8.9 | 1.36 | 1.32 | 0.44 | 5.06 | 4.57 | 5.46 | 1.758 | 1.431 | 129.13 | 27.2 |
| 9.0 | 1.05 | 1.06 | 0.12 | 4.97 | 4.09 | 5.14 | 1.664 | 1.423 | 129.78 | 27.0 |
| 9.1 | 1.45 | 1.56 | -0.02 | 5.25 | 4.28 | 4.82 | 1.715 | 1.395 | 128.66 | 26.7 |
| 9.2 | 0.51 | 0.84 | -0.09 | 5.68 | 4.90 | 4.67 | 1.662 | 1.530 | 142.70 | 29.6 |
| 9.3 | 0.20 | 0.59 | -0.24 | 5.00 | 4.36 | 4.51 | 1.550 | 1.491 | 140.50 | 29.0 |
| 9.4 | 0.12 | 0.56 | -0.47 | 4.74 | 4.32 | 4.21 | 1.499 | 1.476 | 140.59 | 29.0 |
| 9.5 | 0.06 | 0.51 | -0.43 | 4.64 | 4.01 | 4.03 | 1.462 | 1.446 | 139.21 | 28.4 |
| 9.6 | -0.12 | 0.58 | -0.34 | 4.84 | 3.76 | 3.69 | 1.439 | 1.425 | 138.62 | 27.9 |
| 9.7 | -0.46 | 0.77 | -0.33 | 4.38 | 4.17 | 3.72 | 1.429 | 1.432 | 140.74 | 28.4 |
| 9.8 | -0.23 | 0.37 | -0.20 | 4.06 | 4.16 | 3.64 | 1.402 | 1.410 | 140.03 | 27.8 |
| 9.9 | -0.02 | 0.56 | -0.33 | 4.22 | 4.45 | 3.72 | 1.449 | 1.425 | 142.99 | 28.1 |
| 10.0 | -0.45 | 0.13 | -0.63 | 4.15 | 4.53 | 3.54 | 1.373 | 1.484 | 150.36 | 30.2 |
| 10.1 | -0.71 | -0.37 | -0.59 | 4.15 | 4.30 | 3.34 | 1.305 | 1.504 | 154.00 | 31.2 |
| 10.2 | -0.80 | -0.15 | -0.50 | 3.84 | 3.91 | 3.31 | 1.271 | 1.449 | 149.84 | 30.0 |
| 10.3 | -1.08 | -0.60 | -0.89 | 3.54 | 3.78 | 3.08 | 1.165 | 1.488 | 155.34 | 32.6 |
| 10.4 | -0.60 | -0.25 | -0.85 | 3.30 | 3.65 | 2.97 | 1.181 | 1.401 | 147.66 | 30.0 |
| 10.5 | -0.87 | -0.66 | -0.81 | 3.97 | 3.88 | 2.83 | 1.196 | 1.487 | 158.28 | 32.1 |
| 10.6 | -1.58 | -0.79 | -1.09 | 3.51 | 3.68 | 2.79 | 1.088 | 1.529 | 164.22 | 35.2 |
| 10.7 | -1.55 | -0.94 | -1.06 | 2.63 | 3.06 | 2.24 | 0.926 | 1.428 | 154.83 | 35.8 |
| 10.8 | -1.12 | -0.76 | -0.85 | 2.50 | 2.85 | 2.03 | 0.925 | 1.328 | 145.41 | 32.6 |
| 10.9 | -1.19 | -0.78 | -0.68 | 2.75 | 3.18 | 1.94 | 0.971 | 1.351 | 149.25 | 32.2 |
| 11.0 | -0.89 | -0.81 | -0.53 | 1.96 | 2.51 | 1.65 | 0.845 | 1.208 | 134.70 | 30.6 |
| 11.1 | -0.96 | -0.84 | -0.33 | 2.34 | 2.62 | 1.81 | 0.910 | 1.240 | 139.54 | 29.6 |
| 11.2 | -0.98 | -0.81 | -0.49 | 2.35 | 2.48 | 1.69 | 0.879 | 1.238 | 140.48 | 30.4 |
| 11.3 | -1.33 | -0.85 | -0.33 | 1.94 | 2.52 | 1.58 | 0.820 | 1.227 | 140.56 | 31.9 |
| 11.4 | -0.97 | -0.89 | -0.08 | 1.59 | 2.17 | 1.52 | 0.783 | 1.123 | 129.71 | 29.5 |
| 11.5 | -0.91 | -1.02 | -0.13 | 1.50 | 1.97 | 1.48 | 0.742 | 1.113 | 129.69 | 30.4 |
| 11.6 | -0.81 | -1.14 | 0.09 | 1.57 | 1.73 | 1.48 | 0.739 | 1.079 | 126.88 | 29.5 |
| 11.7 | -0.69 | -0.79 | 0.06 | 1.32 | 1.53 | 1.61 | 0.737 | 1.010 | 119.80 | 27.9 |
| 11.8 | -0.54 | -0.68 | 0.05 | 1.27 | 1.43 | 1.52 | 0.732 | 0.963 | 115.13 | 26.2 |
| 11.9 | -0.39 | -0.47 | 0.17 | 1.31 | 1.40 | 1.67 | 0.789 | 0.925 | 111.54 | 23.1 |
| 12.0 | -0.42 | -0.46 | 0.15 | 1.21 | 1.30 | 1.52 | 0.749 | 0.899 | 109.31 | 23.5 |
| 12.1 | -0.25 | -0.08 | 0.13 | 1.18 | 1.24 | 1.60 | 0.798 | 0.839 | 102.95 | 19.6 |
| 12.2 | -0.15 | -0.04 | 0.25 | 1.32 | 1.65 | 1.57 | 0.876 | 0.865 | 106.95 | 18.2 |
| 12.3 | -0.34 | -0.44 | 0.13 | 1.33 | 1.39 | 1.86 | 0.812 | 0.937 | 116.85 | 23.0 |
| 12.4 | -0.16 | -0.12 | 0.14 | 1.17 | 1.47 | 1.42 | 0.809 | 0.837 | 105.14 | 18.8 |
| 12.5 | -0.03 | -0.13 | 0.31 | 1.10 | 1.33 | 1.43 | 0.817 | 0.785 | 99.47 | 17.1 |
| 12.6 | -0.05 | -0.19 | 0.23 | 1.19 | 1.34 | 1.58 | 0.827 | 0.829 | 105.86 | 18.3 |
| 12.7 | -0.10 | -0.23 | 0.24 | 1.17 | 1.30 | 1.52 | 0.805 | 0.824 | 106.12 | 18.8 |
| 12.8 | 0.06 | -0.08 | 0.23 | 1.04 | 1.09 | 1.54 | 0.806 | 0.760 | 98.59 | 16.6 |
| 12.9 | 0.00 | -0.04 | 0.19 | 1.18 | 1.14 | 1.53 | 0.817 | 0.786 | 102.78 | 17.0 |
| 13.0 | 0.00 | 0.19 | 0.17 | 1.13 | 1.11 | 1.47 | 0.825 | 0.749 | 98.68 | 15.4 |
| 13.1 | -0.03 | -0.01 | 0.01 | 1.03 | 1.29 | 1.36 | 0.780 | 0.786 | 104.41 | 17.7 |
| 13.2 | 0.11 | 0.12 | 0.20 | 0.94 | 1.19 | 1.14 | 0.788 | 0.692 | 92.57 | 14.3 |
| 13.3 | 0.12 | 0.00 | 0.26 | 0.91 | 1.17 | 1.24 | 0.787 | 0.703 | 94.71 | 14.8 |
| 13.4 | 0.22 | 0.09 | 0.25 | 0.86 | 1.05 | 1.19 | 0.787 | 0.656 | 89.13 | 13.2 |
| 13.5 | 0.38 | 0.15 | 0.39 | 0.94 | 1.12 | 1.09 | 0.838 | 0.629 | 86.02 | 11.3 |
| 14.0 | 0.26 | 0.13 | 0.14 | 0.99 | 1.26 | 1.23 | 0.823 | 0.705 | 100.05 | 13.8 |
| 14.5 | 0.43 | 0.29 | 0.65 | 0.98 | 0.94 | 1.17 | 0.890 | 0.580 | 85.18 | 9.3 |
| 15.0 | 0.31 | 0.20 | 0.01 | 0.78 | 0.89 | 1.19 | 0.757 | 0.631 | 95.91 | 13.0 |
| 15.5 | 0.52 | 0.52 | 0.28 | 0.76 | 0.65 | 0.91 | 0.815 | 0.475 | 74.61 | 7.5 |
| 16.0 | 0.58 | 0.53 | 0.58 | 0.76 | 0.77 | 0.81 | 0.873 | 0.446 | 72.38 | 5.8 |
| 16.5 | 0.47 | 0.55 | 0.47 | 0.67 | 0.63 | 0.74 | 0.819 | 0.415 | 69.45 | 5.9 |
| 17.0 | 0.58 | 0.69 | 0.81 | 0.66 | 0.58 | 0.83 | 0.913 | 0.376 | 64.81 | 4.0 |
| 17.5 | 0.62 | 0.70 | 0.52 | 0.52 | 0.62 | 0.86 | 0.870 | 0.382 | 67.79 | 4.6 |
| 18.0 | 0.78 | 0.71 | 0.70 | 0.49 | 0.49 | 0.51 | 0.898 | 0.277 | 50.47 | 2.4 |
| 18.5 | 0.91 | 0.91 | 0.86 | 0.45 | 0.57 | 0.67 | 0.988 | 0.284 | 53.22 | 2.0 |
| 19.0 | 1.06 | 1.02 | 0.84 | 0.44 | 0.42 | 0.54 | 1.014 | 0.228 | 44.00 | 1.4 |
| 19.5 | 1.31 | 1.29 | 1.17 | 0.41 | 0.33 | 0.42 | 1.135 | 0.171 | 33.76 | 1.1 |
| 20.0 | 1.68 | 1.68 | 1.55 | 0.72 | 0.68 | 0.81 | 1.310 | 0.282 | 57.22 | 3.3 |
| 20.5 | 1.46 | 1.44 | 1.43 | 1.02 | 1.15 | 0.95 | 1.269 | 0.410 | 85.24 | 4.5 |
| 21.0 | 1.57 | 1.43 | 1.56 | 1.04 | 1.12 | 1.50 | 1.316 | 0.463 | 98.61 | 5.7 |
| 21.5 | 1.41 | 1.32 | 1.25 | 1.48 | 1.27 | 1.40 | 1.274 | 0.542 | 118.13 | 6.8 |
| 22.0 | 1.15 | 1.05 | 1.09 | 1.27 | 1.15 | 1.39 | 1.179 | 0.539 | 120.23 | 6.4 |
| 22.5 | 1.37 | 1.28 | 1.19 | 1.67 | 1.31 | 1.60 | 1.279 | 0.597 | 136.11 | 7.8 |
| 23.0 | 0.81 | 1.04 | 0.75 | 1.72 | 1.50 | 1.75 | 1.170 | 0.708 | 165.03 | 10.2 |

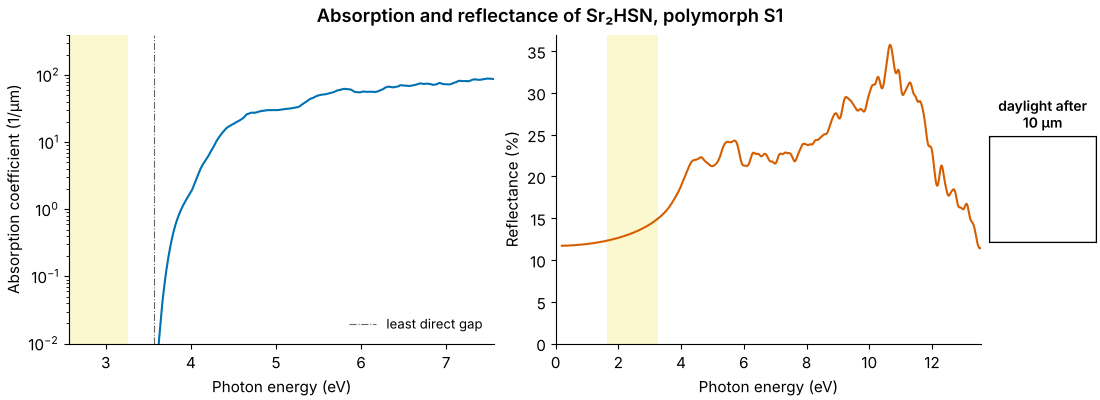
The absorption coefficient of the mean permittivity (left), and the reflectance face on as a mean over polarisations, smoothed by 0.05 eV (middle), moved up by 0.68 eV to HSE06's gap. Yellow marks the visible range. The square is the colour of daylight after 10 µm of the crystal, with no loss to reflection.

Daylight that has passed 10 µm of the crystal has the CIELAB coordinates L* 100, a* 0, b* 0, which is colourless. With no shift it has L* 100, a* -1, b* 1, which is colourless. Daylight and the eye are the CIE's standards, D65 and the observer of 1931. Excitons, which are left out, absorb below the gap, and so could colour it.

These are the most prominent peaks of the mean ε₂ between bands below 14 eV, after smoothing by 0.1 eV. The shares are those of the transitions within 0.25 eV of each, by the shells on which they start and end.

| Energy (eV) | ε₂ | Largest shares |
| --- | --- | --- |
| 5.72 | 4.84 | N p → Sr d 36% and S p → Sr d 19% |
| 8.82 | 5.06 | N p → Sr d 34%, S p → Sr d 25% and Sr d → Sr d 9% |

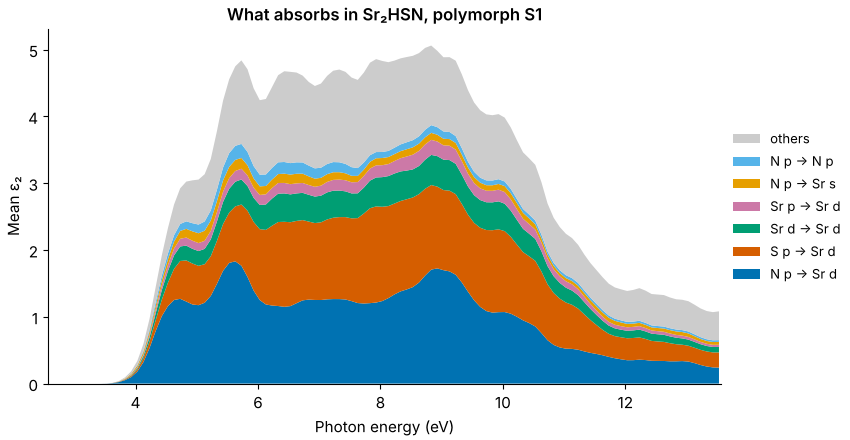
The mean ε₂, moved up by 0.68 eV to HSE06's gap, smoothed by 0.1 eV and split by the shells on which its transitions start and end. The shares are those at the coarser mesh's points, by the states' weights in the atoms' spheres.

#### Energy loss and films

A fast electron loses energy in proportion to −Im(1/ε), which peaks at a plasmon, where ε₁ passes through zero. A peak at which ε₁ stays far from zero comes from transitions between bands, and the main plasmon can lie above the range shown. Local fields, which are left out, move such peaks, and transitions above 30 eV count here only by their static part.

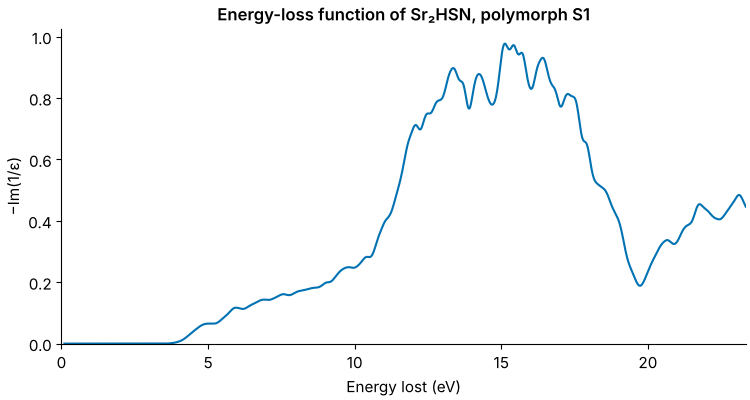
The loss function of the mean permittivity, as fast electrons would see it at small angles, moved up by 0.68 eV to HSE06's gap, smoothed by 0.1 eV.

| Peak (eV) | −Im(1/ε) | ε₁ there | ε₂ there |
| --- | --- | --- | --- |
| 13.36 | 0.90 | 0.17 | 1.07 |
| 14.24 | 0.88 | 0.33 | 1.01 |
| 15.12 | 0.98 | 0.30 | 0.90 |
| 16.42 | 0.93 | 0.44 | 0.75 |

A free-standing film of thickness d passes the share |(1 − r²) e^(iδ) / (1 − r² e^(2iδ))|² of the light, with r = (√ε − 1)/(√ε + 1) and δ = 2π √ε d/λ. The table gives it in %, for the mean permittivity.

| Wavelength (nm) | 50 nm | 200 nm | 1000 nm |
| --- | --- | --- | --- |
| 193 | 2.5 | 0.0 | 0.0 |
| 248 | 15.9 | 0.2 | 0.0 |
| 355 | 58.9 | 56.0 | 98.0 |
| 405 | 56.6 | 79.2 | 99.7 |
| 486 | 59.1 | 76.6 | 89.1 |
| 589 | 64.6 | 60.8 | 84.8 |
| 656 | 68.2 | 72.1 | 63.1 |
| 1064 | 83.2 | 79.2 | 91.4 |
| 1550 | 91.0 | 62.3 | 67.0 |
| 2500 | 96.3 | 69.4 | 66.6 |

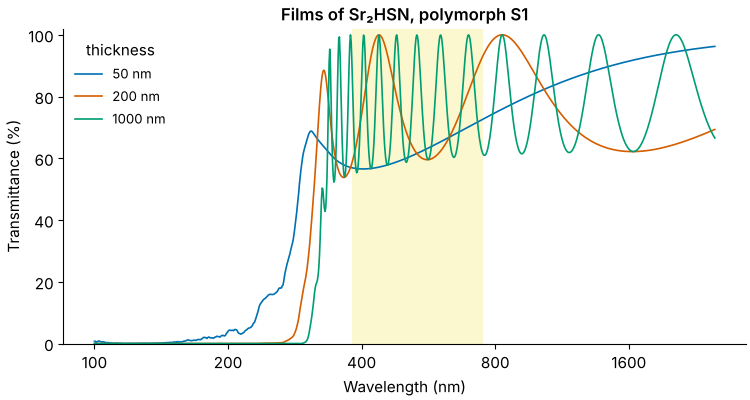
The transmittance of free-standing films of fine grains, with their interference fringes, moved up by 0.68 eV to HSE06's gap. Yellow marks the visible range.

#### Refractive index

Under the gap the principal indices are the roots of the tensor's eigenvalues, and the birefringence is the greatest less the least. The lattice's part, which lowers the index in the infrared, is left out.

| Wavelength (nm) | Least | Middle | Greatest | Mean | Birefringence |
| --- | --- | --- | --- | --- | --- |
| 405 | 2.215 | 2.221 | 2.235 | 2.223 | 0.020 |
| 486 | 2.150 | 2.151 | 2.161 | 2.154 | 0.011 |
| 589 | 2.108 | 2.111 | 2.117 | 2.112 | 0.009 |
| 656 | 2.092 | 2.097 | 2.101 | 2.097 | 0.009 |
| 1064 | 2.055 | 2.062 | 2.063 | 2.060 | 0.008 |
| 1550 | 2.044 | 2.051 | 2.052 | 2.049 | 0.007 |
| 2500 | 2.038 | 2.045 | 2.046 | 2.043 | 0.007 |
| 5000 | 2.036 | 2.043 | 2.043 | 2.040 | 0.007 |

The Abbe number is (n₅₈₉ − 1)/(n₄₈₆ − n₆₅₆) = 1.1124/0.05716 = 19. Infrared phonons and excitons, which are missing, would both lower it.

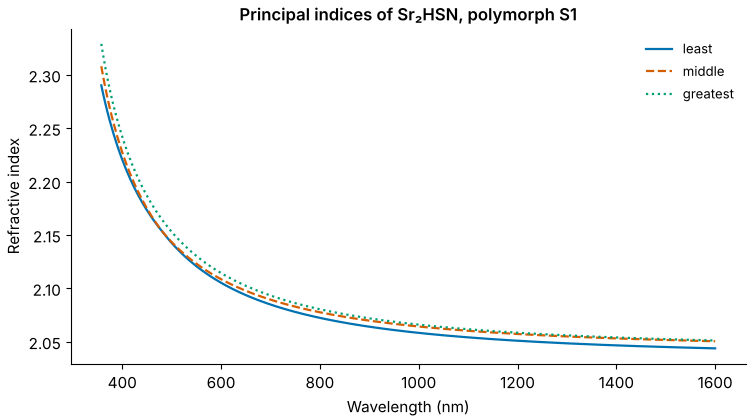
The three principal refractive indices where the crystal doesn't absorb by direct transitions, moved up by 0.68 eV to HSE06's gap. The lattice's part is left out.

Up to 2.68 eV the mean permittivity fits Sellmeier's form n² = 2.2446 + 1.9154 λ²/(λ² − 0.04728), with λ in µm, and misses by 1.9e-04 as a root mean square. From it come the group index, n − λ dn/dλ, and the dispersion of the group velocity, λ³/(2πc²) d²n/dλ². The lattice's part, which turns the dispersion negative in the infrared, is left out.

| Wavelength (nm) | Index | Group index | Dispersion (fs²/mm) |
| --- | --- | --- | --- |
| 486 | 2.154 | 2.432 | 927 |
| 589 | 2.112 | 2.278 | 614 |
| 656 | 2.097 | 2.223 | 505 |
| 1064 | 2.060 | 2.102 | 251 |
| 1550 | 2.049 | 2.068 | 161 |
| 2500 | 2.043 | 2.050 | 96 |

#### Excitons

The band structure's run gave the edges' curvatures along x, y and z, as inverse masses in units of the free electron's: 1.554, 1.827, 0.331 for holes and 2.971, 3.066, 0.766 for electrons. Their means are 1.237 and 2.268, so the reduced mass is μ = 1/(1.237 + 2.268) = 0.285. With the electronic permittivity ε = 4.16, the hydrogen model binds an exciton by 13.606 eV × μ/ε² = 224 meV, at a radius of 0.529 Å × ε/μ = 7.7 Å. That radius is under 8 Å, the least at which the model is trusted here, so the number only says that the exciton is tightly bound.

#### As a solar absorber

A film of thickness d with a mirror behind it absorbs the share 1 − exp(−2αd) of each energy in the standard spectrum AM1.5G (ASTM G173, 1000 W/m²), which gives its short-circuit current J. Its dark current is taken as the emission of a perfect absorber with its gap of 3.5673 eV, without spin–orbit coupling, at 300 K: J₀ = 2πq (kT)³ (x² + 2x + 2) exp(−x)/(h³c²) = 6.24e-54 mA/cm², with q the electron's charge and x the gap over kT. So a weak edge lowers the current, and isn't allowed to raise the open-circuit voltage, V = kT ln(J/J₀ + 1)/q. The efficiency is the greatest power on the diode's curve, J × V × the fill factor, over the sunlight's. All the sunlight above the gap would give 0.3 mA/cm² and 1.0%, which is Shockley and Queisser's limit. Defects, reflection and transport are left out.

| Thickness (nm) | J (mA/cm²) | Share of the light above the gap (%) | V (V) | Fill factor | Efficiency (%) |
| --- | --- | --- | --- | --- | --- |
| 50 | 0.01 | 3 | 3.050 | 0.951 | 0.0 |
| 100 | 0.02 | 6 | 3.066 | 0.952 | 0.1 |
| 200 | 0.04 | 11 | 3.082 | 0.952 | 0.1 |
| 500 | 0.07 | 22 | 3.100 | 0.952 | 0.2 |
| 1000 | 0.11 | 33 | 3.111 | 0.952 | 0.3 |
| 2000 | 0.15 | 45 | 3.118 | 0.952 | 0.4 |
| 5000 | 0.20 | 58 | 3.125 | 0.952 | 0.6 |

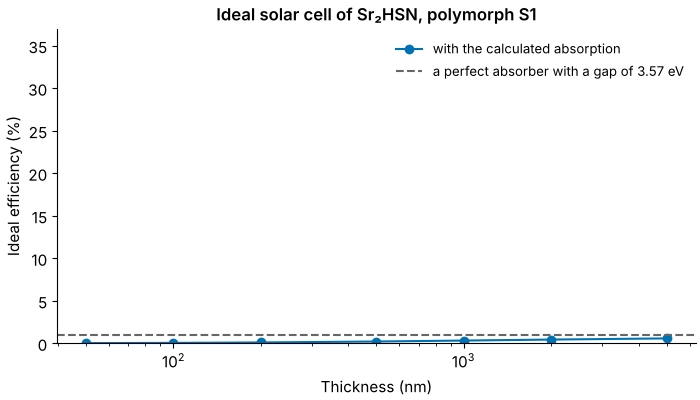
An ideal solar cell's efficiency against the film's thickness, with two passes of the light and a perfect absorber's dark current.

#### Error bars

Each value was found again from the coarser mesh's spectrum, and with the gap raised by its own error bar. Its error bar is the root of the sum of the two changes' squares. That covers the sampling of the Brillouin zone alone, and not along a₃, where both meshes have the same count. The last column has each value with r²SCAN+rVV10's own gap, and so shows how much it hangs on the functional. Neither covers excitons, local fields or the lattice's motion.

|  | Finer mesh | Coarser mesh | Gap raised by its error bar | ± | With no shift |
| --- | --- | --- | --- | --- | --- |
| Mean electronic permittivity after the shift | 4.160 | 4.174 | 4.158 | 0.014 | 4.464 |
| Least principal permittivity | 4.140 | 4.163 | 4.139 | 0.023 | 4.444 |
| Greatest principal permittivity | 4.170 | 4.189 | 4.168 | 0.020 | 4.479 |
| Mean index at 589 nm | 2.1124 | 2.1154 | 2.1117 | 0.0032 | 2.2190 |
| Birefringence at 589 nm without local fields | 0.0092 | 0.0022 | 0.0092 | 0.0069 | 0.0143 |
| Abbe number | 19.5 | 19.7 | 19.5 | 0.3 | 13.2 |
| Energy at which absorption first reaches 1 per µm (eV) | 3.887 | 3.946 | 3.892 | 0.059 | 3.241 |
| Absorption 0.5 eV above the least direct gap (1/µm) | 2.89 | 2.58 | 2.89 | 0.30 | 2.38 |
| Absorption 1 eV above the least direct gap (1/µm) | 20.95 | 17.58 | 20.98 | 3.37 | 17.70 |
| Ideal solar efficiency of a 500 nm film (%) | 0.22 | 0.15 | 0.21 | 0.07 | 2.66 |
| Ideal solar efficiency of a 2 µm film (%) | 0.45 | 0.35 | 0.44 | 0.10 | 3.67 |
| Solar limit of a perfect absorber with the same gap (%) | 1.01 | 1.01 | 0.99 | 0.02 | 5.97 |
| Reflectance at 589 nm (%) | 12.77 | 12.82 | 12.76 | 0.05 | 14.34 |

The error bar of HSE06's gaps is the 0.0051 eV between its two meshes, and covers the mesh alone.

#### Limits

The shift rests on HSE06. Another hybrid can give another gap, which the error bars don't cover.

The exciton's radius is too small for the hydrogen model, so its binding is only a rough size.

Local fields differ between the axes, so they can change the birefringence by far more than its error bar here. A self-consistent response to a field includes them, and this spectrum doesn't.



Further known sources of error: the limited number of empty bands.

## Carrier masses of Sr2HSN (S1)

The bands are VASP's, in r²SCAN, with a Hubbard U where the polymorph has one.

The values are those of state S1, which stands for the polymorph.

### The bands

The cell, in Å, is the one relaxed in r²SCAN+rVV10, with 20 atoms. Tensors below are in its Cartesian frame, directions in square brackets are the nearest short multiples of its vectors, within 8°, and k-points are fractions of its reciprocal vectors.

```
    0.0000     4.0138     0.0000
    0.0000     0.0000     6.0130
   15.9608     0.0000     0.0000
```

The density was found in r²SCAN without spin–orbit coupling, in VASP, with plane waves to 500 eV on a 6×4×2 mesh. rVV10, which serves the forces, is left out.

VASP printed these iterations, with the energy, its change and the residuals:

```
       N       E                     dE             d eps       ncg     rms          rms(c)
DAV:   1    -0.272379592867E+03   -0.27238E+03   -0.22532E+01  5895   0.221E+01    0.237E+01
DAV:   2    -0.270494711643E+03    0.18849E+01   -0.94836E+00  5670   0.107E+01    0.176E+01
DAV:   3    -0.270508064007E+03   -0.13352E-01   -0.70015E-01  5148   0.301E+00    0.379E+00
DAV:   4    -0.270511422434E+03   -0.33584E-02   -0.37226E-02  5994   0.837E-01    0.620E-01
DAV:   5    -0.270511662968E+03   -0.24053E-03   -0.18075E-02  5985   0.479E-01    0.551E-01
DAV:   6    -0.270510664594E+03    0.99837E-03   -0.48766E-03  5625   0.268E-01    0.723E-02
DAV:   7    -0.270510679854E+03   -0.15260E-04   -0.54163E-04  5121   0.699E-02    0.313E-02
DAV:   8    -0.270510671589E+03    0.82650E-05   -0.60004E-05  4059   0.334E-02    0.819E-03
DAV:   9    -0.270510674073E+03   -0.24840E-05   -0.94957E-06  2979   0.163E-02
   1 F= -.27051067E+03 E0= -.27051067E+03  d E =-.154519E-20
```

Transport needs the bands' slopes within a few kT of each edge, which a uniform mesh smooths over where a valley is narrow. So the levels were found on a 10×8×4 mesh, and its spacing was then halved, up to three times, wherever a band bends sharply near an edge. That gave 145 distinct k-points, 90 of them on the uniform mesh. 14 valence and 6 conduction bands come within 1.2 eV of the edges, and BoltzTraP2 fitted each by a Fourier series that reaches 118 Å in real space. The density, the levels and the fit took 427 s on 60 CPUs (Intel Xeon).

These are the levels in eV that VASP returned at those k-points, beginning with the nearest to either edge. V1 is the highest valence level and C1 the lowest conduction level.

| k | V3 | V2 | V1 | C1 | C2 | C3 |
| --- | --- | --- | --- | --- | --- | --- |
| (0, 0, 0) | 3.1225 | 3.1786 | 3.1791 | 6.1082 | 6.5487 | 7.1816 |
| (0, 0.062, 0) | 3.1189 | 3.1721 | 3.1749 | 6.1206 | 6.6038 | 7.1446 |
| (0, 0, 0.125) | 3.0978 | 3.1572 | 3.1722 | 6.1354 | 6.5746 | 7.1542 |
| (0, 0.062, 0.125) | 3.0942 | 3.1505 | 3.1686 | 6.1478 | 6.6287 | 7.1426 |
| (0, 0.125, 0) | 3.1088 | 3.1543 | 3.1647 | 6.1573 | 6.7549 | 7.1201 |
| (0.05, 0, 0.125) | 3.0834 | 3.0893 | 3.1639 | 6.2054 | 6.6333 | 7.1735 |
| (0.05, 0, 0) | 3.0982 | 3.1193 | 3.1617 | 6.1786 | 6.6100 | 7.1649 |
| (0, 0.125, 0.125) | 3.0843 | 3.1335 | 3.1584 | 6.1845 | 6.7769 | 7.1220 |
| (0.05, 0.062, 0.125) | 3.0800 | 3.0873 | 3.1581 | 6.2176 | 6.6854 | 7.1340 |
| (0.05, 0.062, 0) | 3.0951 | 3.1171 | 3.1554 | 6.1908 | 6.6631 | 7.1336 |
| (0, 0, 0.25) | 3.0298 | 3.0944 | 3.1539 | 6.2150 | 6.6479 | 6.9276 |
| (0.05, 0, 0.25) | 3.0100 | 3.0613 | 3.1508 | 6.2839 | 6.6992 | 6.9858 |
| (0, 0.062, 0.25) | 3.0362 | 3.0886 | 3.1503 | 6.2274 | 6.6988 | 6.9399 |
| (0, 0.188, 0) | 3.0943 | 3.1316 | 3.1495 | 6.2174 | 6.9683 | 7.1468 |
| (0.05, 0.062, 0.25) | 3.0088 | 3.0593 | 3.1453 | 6.2962 | 6.7483 | 6.9981 |
| (0, 0.188, 0.125) | 3.0704 | 3.1114 | 3.1432 | 6.2445 | 6.9851 | 7.1524 |
| (0.05, 0.125, 0.125) | 3.0702 | 3.0814 | 3.1431 | 6.2539 | 6.8279 | 7.1191 |
| (0, 0.125, 0.25) | 3.0418 | 3.0733 | 3.1400 | 6.2641 | 6.8374 | 6.9747 |
| (0.05, 0.125, 0) | 3.0862 | 3.1102 | 3.1393 | 6.2271 | 6.8084 | 7.1169 |
| (0, 0.25, 0) | 3.0783 | 3.1082 | 3.1317 | 6.3000 | 7.1783 | 7.2405 |
| (0.05, 0.125, 0.25) | 3.0027 | 3.0537 | 3.1306 | 6.3324 | 6.8812 | 7.0320 |
| (0, 0, 0.375) | 2.9991 | 3.0515 | 3.1254 | 6.3415 | 6.7060 | 6.7569 |
| (0, 0.25, 0.125) | 3.0611 | 3.0884 | 3.1253 | 6.3268 | 7.1810 | 7.2543 |
| (0, 0.188, 0.25) | 3.0437 | 3.0529 | 3.1248 | 6.3237 | 7.0206 | 7.0353 |
| (0.05, 0.188, 0.125) | 3.0563 | 3.0714 | 3.1231 | 6.3131 | 7.0248 | 7.1606 |
| (0, 0.062, 0.375) | 2.9943 | 3.0497 | 3.1218 | 6.3539 | 6.7183 | 6.8016 |
| (0.05, 0, 0.375) | 3.0196 | 3.0451 | 3.1218 | 6.4088 | 6.7685 | 6.7980 |
| (0.05, 0.188, 0) | 3.0733 | 3.0982 | 3.1187 | 6.2864 | 7.0108 | 7.1546 |
| (0.1, 0, 0.25) | 2.9950 | 3.0082 | 3.1177 | 6.4775 | 6.8301 | 7.0879 |
| (0.05, 0.062, 0.375) | 3.0161 | 3.0419 | 3.1166 | 6.4211 | 6.7806 | 6.8409 |
| (0, 0.312, 0) | 3.0671 | 3.0867 | 3.1135 | 6.4043 | 7.2258 | 7.4728 |
| (0, 0.125, 0.375) | 2.9813 | 3.0446 | 3.1117 | 6.3903 | 6.7538 | 6.9216 |
| (0.05, 0.188, 0.25) | 2.9924 | 3.0452 | 3.1103 | 6.3912 | 7.0584 | 7.0850 |
| (0.1, 0, 0) | 2.9608 | 3.0672 | 3.1092 | 6.3762 | 6.7658 | 7.1160 |
| (0, 0.312, 0.125) | 3.0601 | 3.0670 | 3.1070 | 6.4306 | 7.2299 | 7.4404 |
| (0, 0.25, 0.25) | 3.0309 | 3.0430 | 3.1068 | 6.4051 | 7.0888 | 7.2232 |
| (0.05, 0.125, 0.375) | 3.0056 | 3.0335 | 3.1023 | 6.4570 | 6.8156 | 6.9551 |
| (0.05, 0.25, 0.125) | 3.0414 | 3.0591 | 3.1012 | 6.3943 | 7.1952 | 7.2899 |
| (0.1, 0.125, 0.25) | 2.9749 | 2.9941 | 3.0980 | 6.5242 | 6.9798 | 7.1072 |
| (0.05, 0.25, 0) | 3.0592 | 3.0825 | 3.0974 | 6.3679 | 7.1913 | 7.2778 |
| (0, 0.375, 0) | 3.0669 | 3.0686 | 3.0970 | 6.5291 | 7.1482 | 7.6180 |
| (0, 0.188, 0.375) | 2.9632 | 3.0376 | 3.0967 | 6.4492 | 6.8095 | 7.0842 |
| (0.1, 0.125, 0) | 2.9504 | 3.0549 | 3.0909 | 6.4231 | 6.9334 | 7.1154 |
| (0, 0.375, 0.125) | 3.0488 | 3.0600 | 3.0905 | 6.5549 | 7.1645 | 7.5426 |
| (0, 0, 0.5) | 2.9353 | 3.0898 | 3.0898 | 6.5077 | 6.5077 | 6.8867 |
| (0, 0.062, 0.5) | 2.9335 | 3.0865 | 3.0865 | 6.5201 | 6.5201 | 6.9204 |
| (0.05, 0, 0.5) | 2.9667 | 3.0844 | 3.0844 | 6.5729 | 6.5729 | 6.9160 |
| (0, 0.438, 0) | 3.0553 | 3.0690 | 3.0838 | 6.6729 | 6.9974 | 7.7006 |
| (0.05, 0.188, 0.375) | 2.9893 | 3.0226 | 3.0824 | 6.5152 | 6.8705 | 7.1079 |
| (0.05, 0.312, 0.125) | 3.0278 | 3.0468 | 3.0799 | 6.4966 | 7.2595 | 7.4860 |
| (0.05, 0.062, 0.5) | 2.9644 | 3.0796 | 3.0796 | 6.5851 | 6.5851 | 6.9475 |
| (0, 0.25, 0.375) | 2.9430 | 3.0301 | 3.0790 | 6.5292 | 6.8829 | 7.2484 |
| (0.05, 0.312, 0) | 3.0466 | 3.0656 | 3.0773 | 6.4705 | 7.2537 | 7.4981 |
| (0, 0.125, 0.5) | 2.9283 | 3.0772 | 3.0772 | 6.5562 | 6.5562 | 7.0100 |
| (0, 0.438, 0.125) | 3.0353 | 3.0621 | 3.0771 | 6.6978 | 7.0192 | 7.6201 |
| (0, 0.5, 0) | 3.0479 | 3.0744 | 3.0744 | 6.8317 | 6.8317 | 7.7496 |
| (0, 0.375, 0.25) | 2.9918 | 3.0411 | 3.0718 | 6.6299 | 7.1815 | 7.3793 |
| (0.1, 0, 0.5) | 2.9556 | 3.0704 | 3.0704 | 6.7543 | 6.7543 | 6.9846 |
| (0.05, 0.125, 0.5) | 2.9579 | 3.0665 | 3.0665 | 6.6207 | 6.6207 | 7.0315 |
| (0, 0.188, 0.5) | 2.9206 | 3.0635 | 3.0635 | 6.6139 | 6.6139 | 7.1353 |
| (0.5, 0, 0) | 2.8517 | 2.8661 | 2.8661 | 6.2254 | 6.2254 | 6.4424 |
| (0, 0.312, 0.375) | 2.9230 | 3.0236 | 3.0609 | 6.6291 | 6.9714 | 7.3754 |
| (0.05, 0.375, 0.125) | 3.0166 | 3.0375 | 3.0609 | 6.6190 | 7.2108 | 7.5936 |
| (0.05, 0.25, 0.375) | 2.9693 | 3.0116 | 3.0601 | 6.5942 | 6.9428 | 7.2639 |
| (0.05, 0.375, 0) | 3.0376 | 3.0499 | 3.0598 | 6.5934 | 7.1942 | 7.6399 |
| (0.1, 0.25, 0) | 2.9396 | 3.0258 | 3.0555 | 6.5586 | 7.2168 | 7.3686 |
| (0.1, 0.25, 0.25) | 2.9345 | 2.9715 | 3.0546 | 6.6584 | 7.2268 | 7.3296 |
| (0, 0.5, 0.25) | 2.9698 | 3.0486 | 3.0486 | 6.9237 | 6.9237 | 7.5326 |
| (0.05, 0.188, 0.5) | 2.9482 | 3.0480 | 3.0480 | 6.6777 | 6.6777 | 7.1520 |
| (0, 0.25, 0.5) | 2.9115 | 3.0477 | 3.0477 | 6.6914 | 6.6914 | 7.2827 |
| (0.1, 0.125, 0.5) | 2.9461 | 3.0471 | 3.0471 | 6.8002 | 6.8002 | 7.0732 |
| (0.05, 0.438, 0) | 3.0323 | 3.0385 | 3.0464 | 6.7347 | 7.0517 | 7.7268 |
| (0.05, 0.438, 0.125) | 3.0081 | 3.0338 | 3.0461 | 6.7595 | 7.0735 | 7.6665 |
| (0.4, 0, 0) | 2.8329 | 2.8498 | 2.8627 | 6.2488 | 6.4107 | 6.4299 |
| (0.05, 0.312, 0.375) | 2.9485 | 3.0020 | 3.0383 | 6.6929 | 7.0303 | 7.3994 |
| (0.5, 0, 0.25) | 2.8541 | 2.8644 | 2.8644 | 6.2539 | 6.2539 | 6.4065 |
| (0, 0.312, 0.5) | 2.9025 | 3.0324 | 3.0324 | 6.7873 | 6.7873 | 7.4243 |
| (0.05, 0.25, 0.5) | 2.9367 | 3.0277 | 3.0277 | 6.7543 | 6.7543 | 7.2987 |
| (0.4, 0, 0.25) | 2.8303 | 2.8528 | 2.8624 | 6.2647 | 6.3910 | 6.4445 |
| (0.1, 0.375, 0) | 2.9277 | 2.9998 | 3.0200 | 6.7742 | 7.3178 | 7.6864 |
| (0, 0.375, 0.5) | 2.8950 | 3.0197 | 3.0197 | 6.8994 | 6.8994 | 7.4609 |
| (0, 0.5, 0.5) | 2.8882 | 3.0085 | 3.0085 | 7.1001 | 7.1001 | 7.2826 |
| (0.1, 0.375, 0.25) | 2.9008 | 2.9624 | 3.0085 | 6.8709 | 7.3608 | 7.5772 |
| (0.05, 0.312, 0.5) | 2.9252 | 3.0084 | 3.0084 | 6.8491 | 6.8491 | 7.4480 |
| (0.1, 0.5, 0) | 2.9181 | 2.9972 | 2.9972 | 7.0545 | 7.0545 | 7.8643 |
| (0.1, 0.25, 0.5) | 2.9256 | 2.9962 | 2.9962 | 6.9296 | 6.9296 | 7.3291 |
| (0.2, 0, 0.5) | 2.8638 | 2.9781 | 2.9781 | 6.8086 | 6.8086 | 7.2136 |
| (0.2, 0, 0.25) | 2.8869 | 2.9457 | 2.9780 | 6.8131 | 6.8174 | 7.1208 |
| (0.1, 0.5, 0.25) | 2.8814 | 2.9749 | 2.9749 | 7.1445 | 7.1445 | 7.7182 |
| (0.2, 0.125, 0.25) | 2.8702 | 2.9239 | 2.9738 | 6.9226 | 6.9467 | 7.1623 |
| (0.4, 0, 0.5) | 2.8234 | 2.8589 | 2.8589 | 6.3172 | 6.3172 | 6.5228 |
| (0.2, 0.125, 0.5) | 2.8370 | 2.9662 | 2.9662 | 6.9250 | 6.9250 | 7.3144 |
| (0.5, 0, 0.5) | 2.8595 | 2.8595 | 2.8595 | 6.3266 | 6.3266 | 6.3266 |
| (0.2, 0.25, 0.25) | 2.8215 | 2.8988 | 2.9513 | 7.2173 | 7.2688 | 7.3338 |
| (0.1, 0.375, 0.5) | 2.9091 | 2.9470 | 2.9470 | 7.1287 | 7.1287 | 7.6130 |
| (0.2, 0, 0) | 2.9037 | 2.9389 | 2.9463 | 6.8183 | 6.8292 | 7.0266 |
| (0.2, 0.125, 0) | 2.8715 | 2.9361 | 2.9431 | 6.9341 | 6.9600 | 7.0693 |
| (0.5, 0.125, 0) | 2.8467 | 2.8660 | 2.8660 | 6.3500 | 6.3500 | 6.5915 |
| (0.2, 0.25, 0.5) | 2.7890 | 2.9360 | 2.9360 | 7.2426 | 7.2426 | 7.5390 |
| (0.2, 0.25, 0) | 2.8006 | 2.9209 | 2.9310 | 7.1901 | 7.2370 | 7.3480 |
| (0.1, 0.5, 0.5) | 2.9062 | 2.9236 | 2.9236 | 7.3166 | 7.3166 | 7.4949 |
| (0.2, 0.375, 0.25) | 2.7640 | 2.8901 | 2.9208 | 7.4486 | 7.6365 | 7.7883 |
| (0.2, 0.375, 0) | 2.7395 | 2.9047 | 2.9133 | 7.3707 | 7.6119 | 7.8034 |
| (0.5, 0.125, 0.25) | 2.8500 | 2.8636 | 2.8636 | 6.3803 | 6.3803 | 6.5492 |
| (0.2, 0.375, 0.5) | 2.7555 | 2.9057 | 2.9057 | 7.6152 | 7.6152 | 7.8049 |
| (0.2, 0.5, 0) | 2.7151 | 2.9014 | 2.9014 | 7.5806 | 7.5806 | 8.0735 |
| (0.2, 0.5, 0.25) | 2.7303 | 2.8975 | 2.8975 | 7.6545 | 7.6545 | 8.0497 |
| (0.4, 0.125, 0) | 2.8275 | 2.8512 | 2.8564 | 6.3935 | 6.4963 | 6.6047 |
| (0.2, 0.5, 0.5) | 2.7445 | 2.8933 | 2.8933 | 7.7840 | 7.7840 | 7.9628 |
| (0.4, 0.125, 0.25) | 2.8275 | 2.8515 | 2.8562 | 6.4088 | 6.5191 | 6.5744 |
| (0.3, 0, 0) | 2.8217 | 2.8458 | 2.8757 | 6.4671 | 6.5801 | 6.7699 |
| (0.3, 0.125, 0.25) | 2.8193 | 2.8430 | 2.8682 | 6.6207 | 6.6955 | 6.8850 |
| (0.3, 0, 0.25) | 2.8073 | 2.8567 | 2.8668 | 6.4727 | 6.5498 | 6.8029 |
| (0.3, 0, 0.5) | 2.7906 | 2.8603 | 2.8603 | 6.5000 | 6.5000 | 6.8766 |
| (0.3, 0.125, 0.5) | 2.7818 | 2.8598 | 2.8598 | 6.6467 | 6.6467 | 6.9651 |
| (0.3, 0.125, 0) | 2.8209 | 2.8569 | 2.8593 | 6.6185 | 6.7157 | 6.8642 |
| (0.3, 0.25, 0.25) | 2.8006 | 2.8291 | 2.8579 | 7.0199 | 7.0952 | 7.1859 |
| (0.5, 0.125, 0.5) | 2.8573 | 2.8573 | 2.8573 | 6.4591 | 6.4591 | 6.4591 |
| (0.5, 0.25, 0) | 2.8355 | 2.8542 | 2.8542 | 6.7251 | 6.7251 | 7.0097 |
| (0.4, 0.125, 0.5) | 2.8224 | 2.8541 | 2.8541 | 6.4633 | 6.4633 | 6.6355 |
| (0.5, 0.25, 0.25) | 2.8388 | 2.8518 | 2.8518 | 6.7578 | 6.7578 | 6.9540 |
| (0.3, 0.25, 0) | 2.8048 | 2.8354 | 2.8506 | 7.0397 | 7.0507 | 7.2232 |
| (0.3, 0.25, 0.5) | 2.7655 | 2.8496 | 2.8496 | 7.0490 | 7.0490 | 7.2671 |
| (0.5, 0.25, 0.5) | 2.8457 | 2.8457 | 2.8457 | 6.8458 | 6.8458 | 6.8458 |
| (0.4, 0.25, 0.25) | 2.8187 | 2.8365 | 2.8418 | 6.8124 | 6.8737 | 6.9833 |
| (0.4, 0.25, 0) | 2.8148 | 2.8376 | 2.8412 | 6.8046 | 6.8234 | 7.0446 |
| (0.4, 0.25, 0.5) | 2.8142 | 2.8396 | 2.8396 | 6.8732 | 6.8732 | 6.9845 |
| (0.3, 0.375, 0.25) | 2.7686 | 2.8235 | 2.8389 | 7.5547 | 7.6670 | 7.7203 |
| (0.3, 0.375, 0) | 2.7698 | 2.8276 | 2.8350 | 7.5351 | 7.6333 | 7.8105 |
| (0.5, 0.375, 0) | 2.8213 | 2.8342 | 2.8342 | 7.3121 | 7.3121 | 7.6197 |
| (0.3, 0.375, 0.5) | 2.7524 | 2.8327 | 2.8327 | 7.6163 | 7.6163 | 7.7619 |
| (0.5, 0.375, 0.25) | 2.8234 | 2.8325 | 2.8325 | 7.3446 | 7.3446 | 7.5524 |
| (0.5, 0.375, 0.5) | 2.8282 | 2.8282 | 2.8282 | 7.4345 | 7.4345 | 7.4345 |
| (0.3, 0.5, 0) | 2.7470 | 2.8259 | 2.8259 | 7.9588 | 7.9588 | 8.2084 |
| (0.3, 0.5, 0.25) | 2.7469 | 2.8252 | 2.8252 | 7.9872 | 7.9872 | 8.1906 |
| (0.5, 0.5, 0) | 2.8142 | 2.8247 | 2.8247 | 7.8120 | 7.8120 | 8.1606 |
| (0.3, 0.5, 0.5) | 2.7469 | 2.8245 | 2.8245 | 8.0326 | 8.0326 | 8.1421 |
| (0.5, 0.5, 0.25) | 2.8159 | 2.8233 | 2.8233 | 7.8431 | 7.8431 | 8.0637 |
| (0.4, 0.375, 0) | 2.8095 | 2.8127 | 2.8223 | 7.3679 | 7.4122 | 7.6741 |
| (0.4, 0.375, 0.25) | 2.8076 | 2.8148 | 2.8222 | 7.3926 | 7.4489 | 7.5932 |
| (0.4, 0.375, 0.5) | 2.8018 | 2.8198 | 2.8198 | 7.4722 | 7.4722 | 7.5426 |
| (0.5, 0.5, 0.5) | 2.8197 | 2.8197 | 2.8197 | 7.9325 | 7.9325 | 7.9325 |
| (0.4, 0.5, 0.5) | 2.7963 | 2.8099 | 2.8099 | 7.9599 | 7.9599 | 8.0322 |
| (0.4, 0.5, 0) | 2.7973 | 2.8098 | 2.8098 | 7.8666 | 7.8666 | 8.2455 |
| (0.4, 0.5, 0.25) | 2.7968 | 2.8098 | 2.8098 | 7.8973 | 7.8973 | 8.1382 |

BoltzTraP2 returned 3.1791 eV for the valence band's top and 6.1082 eV for the conduction band's bottom. Their difference is a gap of 2.929 eV, against 2.888 eV in the run that relaxed the cell, which had rVV10 and other settings. A semilocal gap is too narrow, and a hybrid functional widens it by mixing in exact exchange. In separate runs in our DFT code, the dielectric-dependent hybrid of r²SCAN made this state's gap 1.521 eV wider than r²SCAN did, so for transport the two sides were moved that much further apart. That matters only for carriers that heat excites across it, and leaves the masses as they are.

A series can swing between its points, so 28 further k-points beside the edges were calculated and kept out of the fit:

| k | V1 calculated | V1 fitted | C1 calculated | C1 fitted |
| --- | --- | --- | --- | --- |
| (0.003, −0.009, −0.011) | 3.1788 | 3.1789 | 6.1089 | 6.1088 |
| (−0.016, −0.007, 0.028) | 3.1775 | 3.1771 | 6.1168 | 6.1165 |
| (−0.01, 0.024, −0.071) | 3.1763 | 3.1759 | 6.1215 | 6.1206 |
| (−0.041, 0.044, 0.057) | 3.1656 | 3.1652 | 6.1673 | 6.1671 |
| (0.003, −0.009, 0.239) | 3.1558 | 3.1555 | 6.2067 | 6.2084 |
| (−0.016, −0.007, 0.278) | 3.1483 | 3.1498 | 6.2467 | 6.2395 |
| (−0.01, 0.024, 0.179) | 3.1654 | 3.1644 | 6.1683 | 6.1723 |
| (−0.041, 0.044, 0.307) | 3.1381 | 3.1407 | 6.3191 | 6.3067 |
| (0.003, 0.116, −0.011) | 3.1663 | 3.1664 | 6.1511 | 6.1510 |
| (−0.016, 0.119, 0.028) | 3.1605 | 3.1629 | 6.1608 | 6.1607 |
| (−0.01, 0.149, −0.071) | 3.1558 | 3.1564 | 6.1890 | 6.1879 |
| (−0.041, 0.169, 0.057) | 3.1331 | 3.1342 | 6.2496 | 6.2494 |
| (0.003, 0.116, 0.239) | 3.1438 | 3.1435 | 6.2489 | 6.2507 |
| (−0.016, 0.119, 0.278) | 3.1347 | 3.1363 | 6.2907 | 6.2837 |
| (−0.01, 0.149, 0.179) | 3.1458 | 3.1454 | 6.2357 | 6.2396 |
| (−0.041, 0.169, 0.307) | 3.1088 | 3.1112 | 6.4008 | 6.3893 |
| (0.003, 0.241, −0.011) | 3.1341 | 3.1341 | 6.2874 | 6.2874 |
| (−0.016, 0.244, 0.028) | 3.1281 | 3.1288 | 6.2986 | 6.2992 |
| (−0.01, 0.274, −0.071) | 3.1208 | 3.1210 | 6.3485 | 6.3477 |
| (−0.041, 0.294, 0.057) | 3.0919 | 3.0927 | 6.4218 | 6.4238 |
| (0.403, −0.009, −0.011) | 2.8623 | 2.8628 | 6.2460 | 6.2478 |
| (0.384, −0.007, 0.028) | 2.8648 | 2.8620 | 6.2718 | 6.2603 |
| (0.39, 0.024, −0.071) | 2.8636 | 2.8620 | 6.2686 | 6.2608 |
| (0.359, 0.044, 0.057) | 2.8665 | 2.8604 | 6.3363 | 6.3086 |
| (−0.497, −0.009, −0.011) | 2.8667 | 2.8661 | 6.2237 | 6.2260 |
| (0.484, −0.007, 0.028) | 2.8683 | 2.8660 | 6.2157 | 6.2264 |
| (0.49, 0.024, −0.071) | 2.8676 | 2.8661 | 6.2252 | 6.2315 |
| (0.459, 0.044, 0.057) | 2.8672 | 2.8655 | 6.2275 | 6.2448 |

Over all the bands, weighted by how near each level is to its edge, the root mean square miss is 3.7 meV. The series doesn't overshoot the calculated edges.

### Valleys and band edges

A valley is a minimum of a band's distance from the gap. Minima with a barrier of under 15 meV between them count as one valley, which is placed at a point of symmetry if it holds one, and its depth is that of its lowest point. These lie within 0.3 eV of their edge. Copies are those that symmetry makes, less any that are joined in that way, and more copies or bands hold more carriers at the same energy.

| Carriers | k | Depth (eV) | Copies | Bands |
| --- | --- | --- | --- | --- |
| holes | (0, 0, 0) | 0.000 | 1 | 2 |
| holes | (0, 0, 0) | 0.056 | 1 | 1 |
| holes | (0, 0, 0) | 0.110 | 1 | 1 |
| electrons | (0, 0, 0) | 0.000 | 1 | 1 |
| electrons | (0.5, 0, 0) | 0.117 | 1 | 2 |
| electrons | (0.5, 0, 0.5) | 0.218 | 1 | 2 |

The highest valence band is 0.37 eV wide among the calculated points, and the lowest conduction band 1.92 eV.

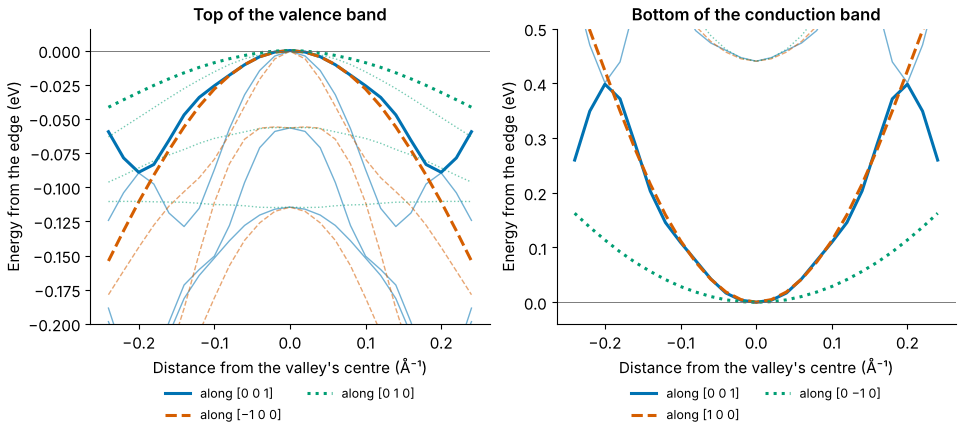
The interpolated bands of Sr2HSN (S1) near each edge, in r²SCAN, along the three principal axes of that side's conductivity. Thick lines are the band at the edge, and thin ones any of the next three that come into view. The two panels have their own scales.

The band at the holes' edge, in eV from that edge, through k = (0, 0, 0):

| Distance (Å⁻¹) | Along [0 0 1] | Along [−1 0 0] | Along [0 1 0] |
| --- | --- | --- | --- |
| −0.24 | −0.0594 | −0.1540 | −0.0415 |
| −0.22 | −0.0786 | −0.1319 | −0.0360 |
| −0.20 | −0.0891 | −0.1108 | −0.0307 |
| −0.18 | −0.0834 | −0.0912 | −0.0255 |
| −0.16 | −0.0657 | −0.0729 | −0.0207 |
| −0.14 | −0.0471 | −0.0559 | −0.0163 |
| −0.12 | −0.0343 | −0.0408 | −0.0123 |
| −0.10 | −0.0258 | −0.0282 | −0.0089 |
| −0.08 | −0.0180 | −0.0182 | −0.0060 |
| −0.06 | −0.0104 | −0.0103 | −0.0036 |
| −0.04 | −0.0045 | −0.0046 | −0.0016 |
| −0.02 | −0.0011 | −0.0011 | −0.0004 |
| 0.00 | 0.0000 | 0.0000 | 0.0000 |
| 0.02 | −0.0011 | −0.0011 | −0.0004 |
| 0.04 | −0.0045 | −0.0046 | −0.0016 |
| 0.06 | −0.0104 | −0.0103 | −0.0036 |
| 0.08 | −0.0180 | −0.0182 | −0.0060 |
| 0.10 | −0.0258 | −0.0282 | −0.0089 |
| 0.12 | −0.0343 | −0.0408 | −0.0123 |
| 0.14 | −0.0471 | −0.0559 | −0.0163 |
| 0.16 | −0.0657 | −0.0729 | −0.0207 |
| 0.18 | −0.0834 | −0.0912 | −0.0255 |
| 0.20 | −0.0891 | −0.1108 | −0.0307 |
| 0.22 | −0.0786 | −0.1319 | −0.0360 |
| 0.24 | −0.0594 | −0.1540 | −0.0415 |

Its rise is its mean move away from the gap at ±0.04 Å⁻¹, and a parabola has m/mₑ = 3.81 eV Å² × k² over that rise. These masses are the fitted series' at this one point, and the next section's average over all the warm carriers. A rise that is smaller than the fit's miss of 3.7 meV gives only a rough one.

| Along | Rise (meV) | Mass (mₑ) |
| --- | --- | --- |
| [0 0 1] | 4.50 | 1.4 |
| [−1 0 0] | 4.60 | 1.3 |
| [0 1 0] | 1.60 | 3.8 |

The band at the electrons' edge, in eV from that edge, through k = (0, 0, 0):

| Distance (Å⁻¹) | Along [0 0 1] | Along [1 0 0] | Along [0 −1 0] |
| --- | --- | --- | --- |
| −0.24 | 0.2598 | 0.5664 | 0.1626 |
| −0.22 | 0.3492 | 0.4970 | 0.1372 |
| −0.20 | 0.3985 | 0.4231 | 0.1138 |
| −0.18 | 0.3717 | 0.3494 | 0.0920 |
| −0.16 | 0.2890 | 0.2795 | 0.0729 |
| −0.14 | 0.2032 | 0.2158 | 0.0563 |
| −0.12 | 0.1457 | 0.1598 | 0.0414 |
| −0.10 | 0.1094 | 0.1124 | 0.0287 |
| −0.08 | 0.0761 | 0.0734 | 0.0186 |
| −0.06 | 0.0426 | 0.0420 | 0.0104 |
| −0.04 | 0.0168 | 0.0187 | 0.0043 |
| −0.02 | 0.0036 | 0.0047 | 0.0010 |
| 0.00 | 0.0000 | 0.0000 | 0.0000 |
| 0.02 | 0.0036 | 0.0047 | 0.0010 |
| 0.04 | 0.0168 | 0.0187 | 0.0043 |
| 0.06 | 0.0426 | 0.0420 | 0.0104 |
| 0.08 | 0.0761 | 0.0734 | 0.0186 |
| 0.10 | 0.1094 | 0.1124 | 0.0287 |
| 0.12 | 0.1457 | 0.1598 | 0.0414 |
| 0.14 | 0.2032 | 0.2158 | 0.0563 |
| 0.16 | 0.2890 | 0.2795 | 0.0729 |
| 0.18 | 0.3717 | 0.3494 | 0.0920 |
| 0.20 | 0.3985 | 0.4231 | 0.1138 |
| 0.22 | 0.3492 | 0.4970 | 0.1372 |
| 0.24 | 0.2598 | 0.5664 | 0.1626 |

Its rises and masses are found in the same way.

| Along | Rise (meV) | Mass (mₑ) |
| --- | --- | --- |
| [0 0 1] | 16.80 | 0.36 |
| [1 0 0] | 18.70 | 0.33 |
| [0 −1 0] | 4.30 | 1.4 |

### Effective masses

The mass that counts for conduction averages over every valley and band that the carriers occupy. With one time τ between collisions, σ = ne²τ/m, so the calculated σ/τ and n give the tensor 1/m without any knowledge of τ.

For holes at 300 K, BoltzTraP2 returned these densities and conductivities, with σ/τ in 10¹⁶ S/(m s):

| Fermi level into the band (eV) | Holes per cm³ | xx | xy | xz | yy | yz | zz |
| --- | --- | --- | --- | --- | --- | --- | --- |
| −0.240 | 1.10×10¹⁶ | 0.0277 | 0.0000 | 0.0000 | 0.0271 | 0.0000 | 0.0059 |
| −0.220 | 2.39×10¹⁶ | 0.0600 | 0.0000 | 0.0000 | 0.0589 | 0.0000 | 0.0128 |
| −0.200 | 5.19×10¹⁶ | 0.1301 | 0.0000 | 0.0000 | 0.1277 | 0.0000 | 0.0277 |
| −0.180 | 1.12×10¹⁷ | 0.2820 | 0.0000 | 0.0000 | 0.2768 | 0.0000 | 0.0600 |
| −0.160 | 2.44×10¹⁷ | 0.6111 | 0.0000 | 0.0000 | 0.5999 | 0.0000 | 0.1300 |
| −0.140 | 5.28×10¹⁷ | 1.3238 | 0.0000 | 0.0000 | 1.2994 | 0.0000 | 0.2815 |
| −0.120 | 1.14×10¹⁸ | 2.8653 | 0.0000 | 0.0000 | 2.8119 | 0.0000 | 0.6091 |
| −0.100 | 2.47×10¹⁸ | 6.1904 | 0.0000 | 0.0000 | 6.0725 | 0.0000 | 1.3145 |
| −0.080 | 5.31×10¹⁸ | 13.3242 | 0.0000 | 0.0000 | 13.0584 | 0.0000 | 2.8232 |
| −0.060 | 1.13×10¹⁹ | 28.4547 | 0.0000 | 0.0000 | 27.8338 | 0.0000 | 6.0015 |
| −0.040 | 2.38×10¹⁹ | 59.8206 | 0.0000 | 0.0000 | 58.2887 | 0.0000 | 12.4982 |
| −0.020 | 4.87×10¹⁹ | 122.1560 | 0.0000 | 0.0000 | 118.1570 | 0.0000 | 25.0526 |
| 0.000 | 9.48×10¹⁹ | 237.8520 | 0.0000 | 0.0000 | 227.2720 | 0.0000 | 47.1793 |

Between those rows, the 1.0×10¹⁷ holes per cm³ of a net doping of 10¹⁷ have this σ/τ, in the same unit:

```
    0.2507     0.0000     0.0000
    0.0000     0.2461     0.0000
    0.0000     0.0000     0.0533
```

Dividing by ne²/mₑ = 0.2818, also in that unit, gives 1/m in 1/mₑ:

```
    0.890     0.000     0.000
    0.000     0.873     0.000
    0.000     0.000     0.189
```

Its principal masses are 1.1 along [0 0 1], 1.1 along [1 0 0] and 5.3 along [0 1 0]. The conductivity mass of grains side by side is their harmonic mean, 1.54 mₑ. The Fermi level lies 0.183 eV from the edge, inside the gap, where one parabolic band of free electrons would hold 2.11×10¹⁶ per cm³. The density-of-states mass is therefore (1.00×10¹⁷/2.11×10¹⁶)^(2/3) = 2.82 mₑ.

With four different tenths of the k-points left out of the fit, though never the two at the edges, the conductivity mass is 1.541, 1.539, 1.543 and 1.535. Its largest change, 0.0061 mₑ, is taken as the error from the sampling.

For electrons at 300 K, BoltzTraP2 returned these densities and conductivities, with σ/τ in 10¹⁶ S/(m s):

| Fermi level into the band (eV) | Electrons per cm³ | xx | xy | xz | yy | yz | zz |
| --- | --- | --- | --- | --- | --- | --- | --- |
| −0.170 | 1.43×10¹⁶ | 0.1170 | 0.0000 | 0.0000 | 0.1160 | 0.0000 | 0.0332 |
| −0.150 | 3.10×10¹⁶ | 0.2535 | 0.0000 | 0.0000 | 0.2513 | 0.0000 | 0.0721 |
| −0.130 | 6.70×10¹⁶ | 0.5489 | 0.0000 | 0.0000 | 0.5441 | 0.0000 | 0.1561 |
| −0.110 | 1.45×10¹⁷ | 1.1867 | 0.0000 | 0.0000 | 1.1762 | 0.0000 | 0.3376 |
| −0.090 | 3.12×10¹⁷ | 2.5574 | 0.0000 | 0.0000 | 2.5346 | 0.0000 | 0.7283 |
| −0.070 | 6.69×10¹⁷ | 5.4753 | 0.0000 | 0.0000 | 5.4249 | 0.0000 | 1.5618 |
| −0.050 | 1.42×10¹⁸ | 11.5655 | 0.0000 | 0.0000 | 11.4531 | 0.0000 | 3.3106 |
| −0.030 | 2.92×10¹⁸ | 23.8016 | 0.0000 | 0.0000 | 23.5500 | 0.0000 | 6.8635 |
| −0.010 | 5.79×10¹⁸ | 46.8051 | 0.0000 | 0.0000 | 46.2657 | 0.0000 | 13.7031 |
| +0.010 | 1.08×10¹⁹ | 85.9951 | 0.0000 | 0.0000 | 85.0127 | 0.0000 | 25.9372 |
| +0.030 | 1.87×10¹⁹ | 145.3740 | 0.0000 | 0.0000 | 144.2290 | 0.0000 | 46.2688 |
| +0.050 | 3.05×10¹⁹ | 226.1200 | 0.0000 | 0.0000 | 226.5120 | 0.0000 | 78.5621 |
| +0.070 | 4.71×10¹⁹ | 328.1890 | 0.0000 | 0.0000 | 334.1490 | 0.0000 | 129.5590 |
| +0.090 | 7.09×10¹⁹ | 453.6620 | 0.0000 | 0.0000 | 471.4110 | 0.0000 | 211.2020 |

Between those rows, the 1.0×10¹⁷ electrons per cm³ of a net doping of 10¹⁷ have this σ/τ, in the same unit:

```
    0.8191     0.0000     0.0000
    0.0000     0.8119     0.0000
    0.0000     0.0000     0.2330
```

Dividing by ne²/mₑ = 0.2818, also in that unit, gives 1/m in 1/mₑ:

```
    2.907     0.000     0.000
    0.000     2.881     0.000
    0.000     0.000     0.827
```

Its principal masses are 0.34 along [0 0 1], 0.35 along [1 0 0] and 1.2 along [0 1 0]. The conductivity mass of grains side by side is their harmonic mean, 0.454 mₑ. The Fermi level lies 0.120 eV from the edge, inside the gap, where one parabolic band of free electrons would hold 2.45×10¹⁷ per cm³. The density-of-states mass is therefore (1.00×10¹⁷/2.45×10¹⁷)^(2/3) = 0.551 mₑ.

With four different tenths of the k-points left out of the fit, though never the two at the edges, the conductivity mass is 0.4555, 0.4554, 0.4547 and 0.4558. Its largest change, 0.0022 mₑ, is taken as the error from the sampling. BoltzTraP2's four fits and sums, for both carriers, took 14 s on 4 CPUs (Intel Xeon).

Hotter carriers reach further from the edge, where a band is no longer a parabola and other valleys begin:

| Carriers | T (K) | Lightest | Middle | Heaviest | Conductivity mass | Density-of-states mass |
| --- | --- | --- | --- | --- | --- | --- |
| holes | 300 | 1.12 | 1.15 | 5.28 | 1.54 | 2.82 |
| holes | 600 | 1.47 | 1.53 | 9.56 | 2.09 | 3.59 |
| holes | 900 | 1.98 | 2.27 | 15.2 | 2.97 | 4.29 |
| electrons | 300 | 0.344 | 0.347 | 1.21 | 0.454 | 0.551 |
| electrons | 600 | 0.461 | 0.491 | 0.819 | 0.553 | 0.726 |
| electrons | 900 | 0.552 | 0.647 | 0.685 | 0.623 | 0.913 |

### The undoped crystal

A band holds carriers as N = 2(m kT/2πħ²)^(3/2) levels at its edge would, with m the density-of-states mass above. Heat then excites nᵢ = √(N_c N_v) exp(−E_g/2kT) of each kind. The gap is 2.929 + 1.521 = 4.450 eV, with the correction from the dielectric-dependent hybrid of r²SCAN, and is kept at its value for atoms at rest. Hybrids differ in how much exact exchange they mix in, and so in the gap. In the calculation of this polymorph's optics, HSE06 widens it by 3.567 − 2.888 = 0.679 eV. That would multiply nᵢ at 300 K by exp((1.521 − 0.679) eV/2kT), which is about 1.2×10⁷, and shows how uncertain nᵢ is.

| T (K) | N_c (per cm³) | N_v (per cm³) | E_g/2kT | nᵢ (per cm³) | Fermi level above the valence top (eV) |
| --- | --- | --- | --- | --- | --- |
| 300 | 1.03×10¹⁹ | 1.19×10²⁰ | 86.07 | 1.46×10⁻¹⁸ | 2.257 |
| 600 | 4.39×10¹⁹ | 4.83×10²⁰ | 43.03 | 29.7 | 2.287 |
| 900 | 1.14×10²⁰ | 1.16×10²¹ | 28.69 | 1.26×10⁸ | 2.315 |

### The Hall effect

With one kind of carrier alone, a Hall measurement gives n/r in place of the carriers' density n. With one time between collisions, the factor r is 1 for a single parabolic band, and departs from it where bands are warped or where light and heavy carriers conduct together. The sums were taken on a mesh of 125×81×33. For each carrier, S is the sum of v²(−∂f/∂E) along an axis, in 1/mₑ, and A is that of the slopes times the band's curvature in the plane of two axes, in 1/mₑ². For a field along axis 3, r₃ = A₁₂/(S₁S₂), and likewise for the others. None is given where the carriers would have to move along an axis with a mass over 3, since they would hop. A time that changes with energy would raise r. The fit and these sums took 13 s on 16 CPUs (Intel Xeon).

For holes, axes 1, 2 and 3 lie along [0 0 −1], [1 0 0] and [0 1 0].

| T (K) | Per cm³ | S₁ | S₂ | S₃ | A₂₃ | A₁₃ | A₁₂ | r₃ |
| --- | --- | --- | --- | --- | --- | --- | --- | --- |
| 300 | 10¹⁷ | 0.8898 | 0.8735 | 0.1893 | 0.1708 | 0.1741 | 1.033 | 1.33 |
| 300 | 10¹⁹ | 0.8901 | 0.8709 | 0.1879 | 0.1686 | 0.1728 | 1.028 | 1.33 |
| 300 | 10²⁰ | 0.8903 | 0.8496 | 0.1759 | 0.1510 | 0.1611 | 0.9835 | 1.30 |
| 600 | 10¹⁷ | 0.6516 | 0.6813 | 0.1047 | 0.07300 | 0.07930 | 0.6387 | 1.44 |
| 600 | 10¹⁹ | 0.6504 | 0.6804 | 0.1042 | 0.07251 | 0.07882 | 0.6367 | 1.44 |
| 600 | 10²⁰ | 0.6396 | 0.6719 | 0.1005 | 0.06829 | 0.07466 | 0.6192 | 1.44 |
| 900 | 10¹⁷ | 0.4399 | 0.5053 | 0.06591 | 0.03597 | 0.04077 | 0.3895 | 1.75 |
| 900 | 10¹⁹ | 0.4392 | 0.5048 | 0.06577 | 0.03582 | 0.04062 | 0.3887 | 1.75 |
| 900 | 10²⁰ | 0.4332 | 0.5001 | 0.06451 | 0.03456 | 0.03931 | 0.3812 | 1.76 |

For electrons, axes 1, 2 and 3 lie along [0 0 −1], [1 0 0] and [0 1 0].

| T (K) | Per cm³ | S₁ | S₂ | S₃ | A₂₃ | A₁₃ | A₁₂ | r₁ | r₂ | r₃ |
| --- | --- | --- | --- | --- | --- | --- | --- | --- | --- | --- |
| 300 | 10¹⁷ | 2.908 | 2.879 | 0.8270 | 2.232 | 2.241 | 8.667 | 0.94 | 0.93 | 1.04 |
| 300 | 10¹⁹ | 2.836 | 2.802 | 0.8510 | 2.189 | 2.198 | 8.322 | 0.92 | 0.91 | 1.05 |
| 300 | 10²⁰ | 2.088 | 2.210 | 1.146 | 1.990 | 1.833 | 5.491 | 0.79 | 0.77 | 1.19 |
| 600 | 10¹⁷ | 2.036 | 2.168 | 1.222 | 2.051 | 1.768 | 5.519 | 0.77 | 0.71 | 1.25 |
| 600 | 10¹⁹ | 1.992 | 2.132 | 1.242 | 2.042 | 1.744 | 5.360 | 0.77 | 0.70 | 1.26 |
| 600 | 10²⁰ | 1.707 | 1.905 | 1.380 | 2.000 | 1.590 | 4.384 | 0.76 | 0.67 | 1.35 |
| 900 | 10¹⁷ | 1.546 | 1.811 | 1.459 | 2.024 | 1.431 | 3.987 | 0.77 | 0.63 | 1.42 |
| 900 | 10¹⁹ | 1.531 | 1.800 | 1.466 | 2.023 | 1.421 | 3.938 | 0.77 | 0.63 | 1.43 |
| 900 | 10²⁰ | 1.418 | 1.717 | 1.522 | 2.016 | 1.347 | 3.583 | 0.77 | 0.62 | 1.47 |

### Limits

A mass's error bar is its largest change when a tenth of the k-points is left out of the fit. That covers the sampling alone, and not the functional or the model. Along [0 1 0] the holes' mass is over 3, so their motion that way would be by hopping, and band transport's values along it aren't to be believed. Two of the holes' bands meet within 0.1 eV of the edge. The series rounds such a crossing, which can move the mass by more than its error bar. Spin–orbit coupling is left out of S1, though heavy elements make up much of a band edge in the run that relaxed the cell, so that side's mass is uncertain. No Boltzmann mobility is given. It would need the static permittivity and the elastic constants of this cell from DFT. Whether the crystal can be doped is a question for its defects.
